# Simulated properties of NaB4SbF16, polymorph S18

The nominal charges in NaB4SbF16 are Na +1, B +3, Sb +3 and F -1. A structure search gave the polymorphs and their orderings their names. “The learned potential” is the interatomic potential of that search. These logs supplement a report on the compound, whose other calculations supply the inputs that aren't derived here.

S18, an ordered state, as relaxed in r²SCAN+rVV10 with no U, in fractional coordinates:
P1; a 6.446, b 6.764, c 6.793, α 73.0, β 68.0, γ 82.7
Na 0.062 0.070 0.908
B 0.198 0.237 0.304
B 0.640 0.039 0.713
B 0.626 0.424 0.097
B 0.229 0.632 0.660
Sb 0.777 0.619 0.484
F 0.682 0.204 0.530
F 0.727 0.060 0.861
F 0.287 0.430 0.732
F 0.607 0.546 0.237
F 0.134 0.172 0.528
F 0.464 0.252 0.229
F 0.123 0.434 0.231
F 0.174 0.101 0.205
F 0.871 0.835 0.221
F 0.134 0.653 0.497
F 0.421 0.983 0.808
F 0.101 0.724 0.818
F 0.443 0.750 0.535
F 0.833 0.334 0.031
F 0.772 0.859 0.625
F 0.560 0.532 0.924
Na has 7 F at 2.21–2.55 Å; B has 4 F at 1.35–1.61 Å; Sb has 3 F at 1.89–2.16 Å.
By those neighbours, no two Na share an anion; the B polyhedra share corners with one another and form isolated groups; no two Sb share an anion. All the bonds between cations and anions together form sheets.

A calculation below may use another cell or other axes, or relax the structure again.

## Thermal expansion and heat capacity of polymorph S18

The phonons here are calculated in the learned interatomic potential that was used for the structure search.

A harmonic crystal doesn't expand. A real one does because its frequencies change with strain, so that straining it can lower the phonons' free energy at the cost of some elastic energy. Two routes are taken. The first expands to first order about the static structure, which gives every direction. The second finds the least of the free energy over several volumes, which also gives the bulk modulus against temperature, but it keeps the static shape of the cell at each volume. Neither includes the change of frequency that the phonons' own amplitudes bring.

### Polymorph S18

The structure (P1, 22 atoms) was taken from DFT and relaxed again in the learned potential, since phonons need a structure at rest in the forces that are used. Its volume went from 11.933 to 12.339 Å³ per atom, a change of 3.4%, and the furthest that an atom moved within the cell was 0.106 Å. The conventional cell is then a = 6.482, b = 6.883 and c = 6.836 Å, with α = 74.0°, β = 67.8° and γ = 83.6°.

The force constants come from moving each of the 22 atoms of the primitive cell by ±0.02 Å along three axes, in a supercell of 3344 atoms. On a mesh of 10×10×8 wave vectors, which avoids Γ, the frequencies reach 40.15 THz and average 13.08 THz. As interpolated, the lowest is imaginary, at 0.28i THz, and the 0.03% of the modes that are imaginary or under 0.1 THz are left out of every sum.



The mesh's modes are spread as follows, per atom of the crystal. Each mode is divided among the elements by their shares of its kinetic energy.

| Frequency (THz) | All | B | F | Na | Sb |
| --- | --- | --- | --- | --- | --- |
| 0.00 to 1.34 | 0.1449 | 0.0094 | 0.1118 | 0.0034 | 0.0203 |
| 1.34 to 2.68 | 0.3980 | 0.0226 | 0.3178 | 0.0124 | 0.0452 |
| 2.68 to 4.02 | 0.3413 | 0.0164 | 0.2817 | 0.0181 | 0.0250 |
| 4.02 to 5.35 | 0.2060 | 0.0063 | 0.1310 | 0.0583 | 0.0103 |
| 5.35 to 6.69 | 0.1424 | 0.0039 | 0.1066 | 0.0175 | 0.0144 |
| 6.69 to 8.03 | 0.1302 | 0.0065 | 0.0873 | 0.0250 | 0.0113 |
| 8.03 to 9.37 | 0.0912 | 0.0031 | 0.0874 | 0.0004 | 0.0004 |
| 9.37 to 10.71 | 0.0909 | 0.0002 | 0.0904 | 0.0001 | 0.0002 |
| 10.71 to 12.05 | 0.1818 | 0.0019 | 0.1784 | 0.0002 | 0.0013 |
| 13.39 to 14.72 | 0.0455 | 0.0052 | 0.0403 | 0.0000 | 0.0000 |
| 14.72 to 16.06 | 0.3619 | 0.0361 | 0.3250 | 0.0005 | 0.0004 |
| 16.06 to 17.40 | 0.1177 | 0.0172 | 0.1000 | 0.0001 | 0.0005 |
| 17.40 to 18.74 | 0.0203 | 0.0109 | 0.0092 | 0.0000 | 0.0002 |
| 18.74 to 20.08 | 0.0623 | 0.0171 | 0.0408 | 0.0001 | 0.0043 |
| 20.08 to 21.42 | 0.0656 | 0.0228 | 0.0410 | 0.0001 | 0.0018 |
| 21.42 to 22.76 | 0.0540 | 0.0114 | 0.0425 | 0.0000 | 0.0001 |
| 24.09 to 25.43 | 0.0455 | 0.0050 | 0.0404 | 0.0000 | 0.0000 |
| 25.43 to 26.77 | 0.0458 | 0.0185 | 0.0271 | 0.0000 | 0.0002 |
| 26.77 to 28.11 | 0.0451 | 0.0190 | 0.0259 | 0.0000 | 0.0002 |
| 29.45 to 30.79 | 0.0455 | 0.0307 | 0.0147 | 0.0000 | 0.0000 |
| 32.13 to 33.46 | 0.0242 | 0.0186 | 0.0056 | 0.0000 | 0.0000 |
| 33.46 to 34.80 | 0.0667 | 0.0517 | 0.0149 | 0.0000 | 0.0001 |
| 34.80 to 36.14 | 0.0189 | 0.0145 | 0.0044 | 0.0000 | 0.0000 |
| 36.14 to 37.48 | 0.1224 | 0.0946 | 0.0277 | 0.0000 | 0.0000 |
| 37.48 to 38.82 | 0.0875 | 0.0678 | 0.0197 | 0.0000 | 0.0000 |
| 38.82 to 40.16 | 0.0440 | 0.0339 | 0.0100 | 0.0000 | 0.0000 |

#### Heat capacity and entropy

With x = hν/kT, a mode adds k·x²eˣ/(eˣ − 1)² to the heat capacity, k[x/(eˣ − 1) − ln(1 − e⁻ˣ)] to the entropy, and hν/2 + kT ln(1 − e⁻ˣ) to the free energy. These are averaged over the mesh, and given per atom. The mean square frequency is 300.07 THz², which corresponds to a Debye temperature of (h/k)·√(5⟨ν²⟩/3) = 1073 K.

| T (K) | Free energy (meV) | Energy (meV) | Entropy (k) | Cv (k) | Cv (J/(g K)) |
| --- | --- | --- | --- | --- | --- |
| 0 | 81.13 | 81.13 | 0.0000 | 0.0000 | 0.0000 |
| 30 | 80.98 | 81.46 | 0.1883 | 0.3580 | 0.1331 |
| 40 | 80.76 | 81.84 | 0.3138 | 0.5187 | 0.1929 |
| 50 | 80.43 | 82.35 | 0.4449 | 0.6578 | 0.2446 |
| 75 | 79.13 | 84.08 | 0.7659 | 0.9285 | 0.3452 |
| 100 | 77.15 | 86.31 | 1.0623 | 1.1348 | 0.4219 |
| 125 | 74.57 | 88.94 | 1.3347 | 1.3091 | 0.4867 |
| 150 | 71.42 | 91.93 | 1.5872 | 1.4631 | 0.5440 |
| 200 | 63.57 | 98.82 | 2.0451 | 1.7231 | 0.6407 |
| 250 | 53.86 | 106.71 | 2.4528 | 1.9307 | 0.7179 |
| 300 | 42.49 | 115.40 | 2.8201 | 2.0981 | 0.7801 |
| 350 | 29.61 | 124.74 | 3.1541 | 2.2344 | 0.8308 |
| 400 | 15.35 | 134.62 | 3.4600 | 2.3461 | 0.8723 |
| 450 | −0.17 | 144.93 | 3.7418 | 2.4379 | 0.9064 |
| 500 | −16.86 | 155.60 | 4.0027 | 2.5136 | 0.9346 |
| 600 | −53.42 | 177.79 | 4.4719 | 2.6288 | 0.9774 |
| 700 | −93.77 | 200.81 | 4.8835 | 2.7097 | 1.0075 |
| 800 | −137.46 | 224.43 | 5.2493 | 2.7679 | 1.0291 |
| 900 | −184.13 | 248.47 | 5.5780 | 2.8108 | 1.0451 |
| 1000 | −233.50 | 272.84 | 5.8759 | 2.8432 | 1.0571 |

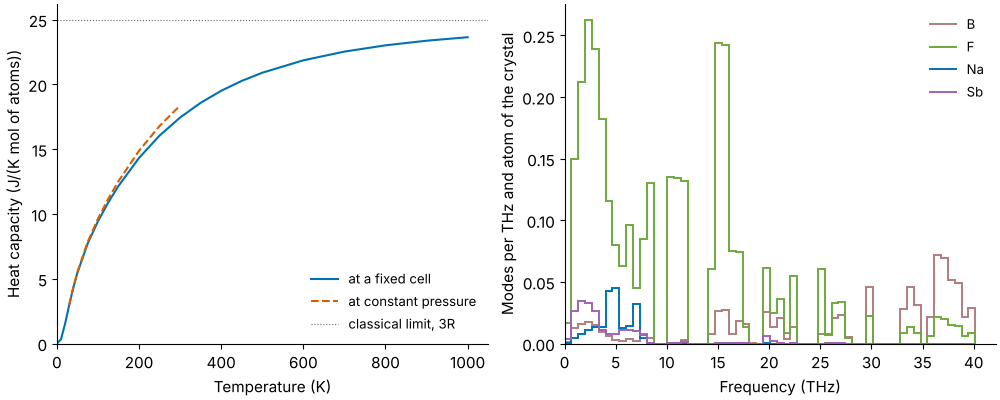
The lattice's heat capacity in S18 (left), and the density of the phonons from which it comes, divided among the elements by their shares of each mode's kinetic energy (right). The curve at constant pressure ends before the strain from warming passes 1.7% in the mean or 3% in one direction.

#### Stiffness

The cell was strained by ±0.6% in each of the six Voigt directions, with shears as engineering strains, and its atoms were relaxed each time. x, y and z are the Cartesian axes in which the conventional cell's unit vectors are a = (−1.000, 0.000, 0.000), b = (−0.111, −0.253, −0.961), c = (−0.377, −0.926, −0.001). Stresses are in GPa, and positive in tension.

| Strain | xx | yy | zz | yz | xz | xy | Energy (meV/atom) | Largest shift (Å) |
| --- | --- | --- | --- | --- | --- | --- | --- | --- |
| +xx | 0.301 | 0.070 | 0.071 | 0.019 | 0.031 | 0.011 | 0.071 | 0.018 |
| −xx | −0.319 | −0.074 | −0.078 | −0.017 | −0.041 | −0.021 | 0.073 | 0.022 |
| +yy | 0.071 | 0.238 | 0.078 | 0.028 | 0.013 | 0.002 | 0.056 | 0.016 |
| −yy | −0.075 | −0.250 | −0.084 | −0.030 | −0.015 | −0.002 | 0.061 | 0.016 |
| +zz | 0.074 | 0.079 | 0.128 | 0.012 | 0.007 | −0.013 | 0.030 | 0.020 |
| −zz | −0.077 | −0.083 | −0.137 | −0.011 | −0.009 | 0.013 | 0.032 | 0.019 |
| +yz | 0.019 | 0.027 | 0.009 | 0.067 | 0.007 | 0.005 | 0.016 | 0.018 |
| −yz | −0.019 | −0.032 | −0.013 | −0.068 | −0.007 | −0.006 | 0.019 | 0.018 |
| +xz | 0.038 | 0.015 | 0.008 | 0.008 | 0.057 | 0.006 | 0.014 | 0.015 |
| −xz | −0.033 | −0.014 | −0.010 | −0.007 | −0.062 | −0.010 | 0.018 | 0.014 |
| +xy | 0.016 | 0.001 | −0.014 | 0.006 | 0.007 | 0.064 | 0.015 | 0.015 |
| −xy | −0.014 | −0.002 | 0.011 | −0.006 | −0.009 | −0.068 | 0.016 | 0.014 |

Each column of the stiffness is the difference between two such stresses over 0.012. So C₁₁ = (0.301 − (−0.319))/0.012 = 51.6 GPa. Making the matrix symmetric and giving it the relaxed structure's symmetry changes no entry by more than 0.2 GPa.

| C (GPa) | xx | yy | zz | yz | xz | xy |
| --- | --- | --- | --- | --- | --- | --- |
| xx | 51.6 | 12.1 | 12.5 | 3.1 | 6.0 | 2.6 |
| yy | 12.1 | 40.7 | 13.5 | 4.9 | 2.4 | 0.3 |
| zz | 12.5 | 13.5 | 22.1 | 1.9 | 1.4 | −2.1 |
| yz | 3.1 | 4.9 | 1.9 | 11.3 | 1.2 | 1.0 |
| xz | 6.0 | 2.4 | 1.4 | 1.2 | 9.9 | 1.3 |
| xy | 2.6 | 0.3 | −2.1 | 1.0 | 1.3 | 10.9 |

Its least eigenvalue is 8.5 GPa, so it resists every strain. Its inverse is the compliance S, and one over the sum of S's upper left nine entries is the static bulk modulus under even pressure, 17.5 GPa.

#### Grüneisen parameters

The force constants were calculated again in each of the twelve strained cells. A mode with eigenvector e and angular frequency ω then has γᵢ = −⟨e|∂D/∂εᵢ|e⟩/(2ω²) = −∂ln ω/∂εᵢ, where D is the dynamical matrix, and its volume parameter is the mean of γ along x, y and z. The optical modes at Γ are these. Modes within 0.005 THz share their mean. No separate long-range electric term is added to the phonons, so the splitting of longitudinal from transverse optical modes is missing at Γ and rough near it.

| Mode | THz | Mostly | γ xx | γ yy | γ zz | γ volume |
| --- | --- | --- | --- | --- | --- | --- |
| 4 | 1.14 | F 92% | −0.73 | 0.82 | 3.65 | 1.25 |
| 5 | 1.33 | F 63% | −3.15 | −2.26 | 4.00 | −0.47 |
| 6 | 1.48 | F 89% | 1.93 | −0.05 | −0.54 | 0.45 |
| 7 | 1.74 | F 84% | 0.19 | 1.49 | 5.13 | 2.27 |
| 8 | 1.91 | F 85% | 2.97 | 1.42 | −0.18 | 1.40 |
| 9 | 2.12 | F 86% | 1.42 | 2.44 | 1.24 | 1.70 |
| 10 | 2.24 | F 80% | 1.07 | 1.20 | 2.75 | 1.67 |
| 11 | 2.36 | F 88% | 0.77 | 1.90 | 1.59 | 1.42 |
| 12 | 2.64 | F 76% | 3.04 | 0.94 | 0.35 | 1.44 |
| 13 | 2.67 | F 80% | 2.53 | 1.18 | 1.72 | 1.81 |
| 14 | 2.87 | F 86% | 1.78 | 1.74 | 1.91 | 1.81 |
| 15 | 3.02 | F 83% | 3.03 | 2.58 | 1.49 | 2.37 |
| 16 | 3.07 | F 89% | 2.83 | 2.62 | 1.34 | 2.26 |
| 17 | 3.32 | F 75% | 2.06 | 1.92 | 0.40 | 1.46 |
| 18 | 3.43 | F 79% | 1.53 | 2.17 | 0.85 | 1.52 |
| 19 | 3.78 | F 86% | 2.18 | 2.54 | 1.88 | 2.20 |
| 20 | 3.93 | F 88% | 2.64 | 2.71 | 1.96 | 2.44 |
| 21 | 4.08 | F 73% | 2.11 | 1.78 | 1.45 | 1.78 |
| 22 | 4.44 | F 57% | 2.93 | 2.01 | 1.06 | 2.00 |
| 23 | 4.80 | Na 54% | 0.87 | 4.36 | 1.37 | 2.20 |
| 24 | 5.14 | F 81% | 1.70 | 0.74 | 0.72 | 1.05 |
| 25 | 5.45 | F 70% | 0.97 | 2.45 | 1.08 | 1.50 |
| 26 | 5.76 | F 84% | −1.09 | 0.79 | 0.74 | 0.15 |
| 27 | 6.36 | F 64% | −0.45 | 0.69 | 0.47 | 0.24 |
| 28 | 6.55 | F 90% | 0.91 | 0.60 | 0.54 | 0.68 |
| 29 | 7.03 | Na 52% | 3.38 | 0.70 | 0.83 | 1.64 |
| 30 | 7.74 | F 88% | 2.20 | 0.57 | 0.97 | 1.24 |
| 31 | 8.05 | F 96% | 0.53 | 0.13 | 0.13 | 0.27 |
| 32 | 8.60 | F 97% | 0.78 | 0.08 | 0.47 | 0.44 |
| 33 | 10.16 | F 100% | 0.80 | 0.34 | 0.33 | 0.49 |
| 34 | 10.39 | F 100% | 0.50 | 0.44 | 0.67 | 0.54 |
| 35 | 10.93 | F 99% | 0.41 | 0.31 | 0.34 | 0.36 |
| 36 | 11.05 | F 99% | 0.44 | 0.27 | 0.34 | 0.35 |
| 37 | 11.76 | F 98% | 0.12 | 0.32 | −0.02 | 0.14 |
| 38 | 11.95 | F 97% | 0.65 | 0.41 | 0.49 | 0.52 |
| 39 | 14.34 | F 87% | 0.32 | 0.22 | 0.25 | 0.27 |
| 40 | 14.75 | F 90% | 0.33 | 0.18 | 0.18 | 0.23 |
| 41 | 14.92 | F 95% | 1.37 | 0.43 | 0.27 | 0.69 |
| 42 | 15.21 | F 92% | 0.50 | 0.31 | 0.30 | 0.37 |
| 43 | 15.25 | F 83% | 0.67 | 0.12 | 0.41 | 0.40 |
| 44 | 15.38 | F 90% | 0.67 | 0.27 | 0.48 | 0.47 |
| 45 | 15.57 | F 87% | 0.90 | 0.30 | 0.25 | 0.48 |
| 46 | 15.71 | F 92% | 0.21 | 0.18 | 0.19 | 0.19 |
| 47 | 15.81 | F 81% | 1.02 | 0.08 | 0.22 | 0.44 |
| 48 | 16.17 | F 81% | 0.98 | 0.19 | 0.34 | 0.50 |
| 49 | 16.59 | F 87% | 0.36 | 0.31 | 0.42 | 0.36 |
| 50 | 17.19 | F 77% | 0.10 | −0.01 | 0.03 | 0.04 |
| 51 | 19.76 | F 62% | 0.38 | 0.27 | 0.34 | 0.33 |
| 52 | 19.93 | F 67% | 0.56 | 0.28 | 0.32 | 0.39 |
| 53 | 21.05 | F 58% | 2.42 | 0.16 | 0.01 | 0.86 |
| 54 | 22.09 | F 80% | −0.29 | 0.28 | 0.06 | 0.02 |
| 55 | 25.26 | F 91% | 0.10 | 0.16 | 0.06 | 0.11 |
| 56 | 25.99 | F 52% | −0.06 | 0.18 | 0.13 | 0.08 |
| 57 | 26.74 | F 70% | 0.26 | 0.10 | 0.11 | 0.16 |
| 58 | 29.58 | B 67% | 0.03 | 0.29 | 0.11 | 0.14 |
| 59 | 33.18 | B 77% | −0.53 | 0.00 | 0.06 | −0.16 |
| 60 | 34.02 | B 78% | −0.25 | −0.04 | 0.08 | −0.07 |
| 61 | 36.27 | B 77% | 0.01 | 0.04 | 0.07 | 0.04 |
| 62 | 36.61 | B 77% | −0.08 | −0.07 | −0.26 | −0.13 |
| 63 | 36.99 | B 77% | −0.39 | 0.11 | −0.12 | −0.13 |
| 64 | 37.44 | B 78% | −0.16 | 0.09 | 0.03 | −0.01 |
| 65 | 38.16 | B 77% | 0.04 | −0.03 | −0.10 | −0.03 |
| 66 | 38.48 | B 77% | −0.14 | 0.12 | 0.05 | 0.01 |

Over the whole mesh, with the branches numbered by frequency at each wave vector:

| Branch | Range (THz) | Mean γ | Its standard deviation | Heat capacity at 300 K (k) | Mostly |
| --- | --- | --- | --- | --- | --- |
| 1 | 0.28i to 1.00 | 1.03 | 1.76 | 0.984 | F 78% |
| 2 | 0.09i to 1.20 | 1.01 | 1.01 | 0.995 | F 75% |
| 3 | 0.31 to 1.38 | 1.60 | 0.74 | 0.997 | F 77% |
| 4 | 0.98 to 1.56 | 1.68 | 0.57 | 0.996 | F 80% |
| 5 | 1.32 to 1.74 | 1.68 | 0.53 | 0.995 | F 78% |
| 6 | 1.43 to 1.88 | 1.69 | 0.52 | 0.994 | F 76% |
| 7 | 1.64 to 2.03 | 1.78 | 0.44 | 0.993 | F 79% |
| 8 | 1.90 to 2.20 | 1.84 | 0.37 | 0.991 | F 80% |
| 9 | 2.06 to 2.35 | 1.77 | 0.30 | 0.990 | F 81% |
| 10 | 2.21 to 2.48 | 1.68 | 0.35 | 0.988 | F 83% |
| 11 | 2.32 to 2.64 | 1.80 | 0.27 | 0.987 | F 80% |
| 12 | 2.50 to 2.81 | 1.72 | 0.26 | 0.985 | F 80% |
| 13 | 2.58 to 2.91 | 1.97 | 0.26 | 0.984 | F 81% |
| 14 | 2.75 to 3.03 | 2.17 | 0.35 | 0.983 | F 83% |
| 15 | 2.92 to 3.19 | 2.10 | 0.29 | 0.980 | F 81% |
| 16 | 3.04 to 3.39 | 1.94 | 0.32 | 0.979 | F 81% |
| 17 | 3.18 to 3.60 | 1.79 | 0.31 | 0.976 | F 83% |
| 18 | 3.36 to 3.78 | 1.58 | 0.29 | 0.973 | F 83% |
| 19 | 3.61 to 3.98 | 1.78 | 0.18 | 0.970 | F 86% |
| 20 | 3.89 to 4.20 | 1.98 | 0.17 | 0.966 | F 81% |
| 21 | 4.09 to 4.46 | 1.94 | 0.18 | 0.962 | F 63% |
| 22 | 4.38 to 4.69 | 1.94 | 0.17 | 0.957 | F 66% |
| 23 | 4.74 to 5.10 | 2.13 | 0.23 | 0.951 | F 47% |
| 24 | 5.06 to 5.37 | 1.48 | 0.27 | 0.944 | F 70% |
| 25 | 5.37 to 5.63 | 1.25 | 0.16 | 0.938 | F 70% |
| 26 | 5.82 to 6.34 | 0.49 | 0.30 | 0.925 | F 67% |
| 27 | 6.32 to 6.52 | 0.59 | 0.10 | 0.916 | F 90% |
| 28 | 6.52 to 7.15 | 1.09 | 0.30 | 0.905 | F 48% |
| 29 | 7.04 to 7.70 | 0.74 | 0.34 | 0.892 | F 64% |
| 30 | 7.74 to 8.06 | 0.93 | 0.21 | 0.879 | F 87% |
| 31 | 8.04 to 8.12 | 0.35 | 0.05 | 0.872 | F 95% |
| 32 | 8.52 to 8.70 | 0.46 | 0.03 | 0.855 | F 96% |
| 33 | 10.16 to 10.28 | 0.51 | 0.02 | 0.804 | F 99% |
| 34 | 10.38 to 10.42 | 0.56 | 0.01 | 0.798 | F 99% |
| 35 | 10.86 to 10.99 | 0.37 | 0.03 | 0.779 | F 99% |
| 36 | 11.00 to 11.15 | 0.33 | 0.03 | 0.775 | F 99% |
| 37 | 11.76 to 11.96 | 0.11 | 0.06 | 0.747 | F 97% |
| 38 | 11.95 to 12.01 | 0.46 | 0.07 | 0.743 | F 97% |
| 39 | 14.32 to 14.43 | 0.20 | 0.02 | 0.655 | F 89% |
| 40 | 14.73 to 14.86 | 0.22 | 0.04 | 0.640 | F 90% |
| 41 | 14.85 to 15.01 | 0.67 | 0.12 | 0.635 | F 93% |
| 42 | 15.16 to 15.28 | 0.31 | 0.04 | 0.624 | F 90% |
| 43 | 15.27 to 15.41 | 0.36 | 0.05 | 0.620 | F 88% |
| 44 | 15.39 to 15.59 | 0.41 | 0.05 | 0.614 | F 91% |
| 45 | 15.56 to 15.71 | 0.32 | 0.06 | 0.608 | F 91% |
| 46 | 15.66 to 15.84 | 0.25 | 0.05 | 0.605 | F 91% |
| 47 | 15.81 to 16.13 | 0.44 | 0.08 | 0.597 | F 86% |
| 48 | 16.17 to 16.55 | 0.32 | 0.06 | 0.580 | F 91% |
| 49 | 16.60 to 17.08 | 0.48 | 0.09 | 0.563 | F 90% |
| 50 | 17.20 to 18.09 | 0.17 | 0.12 | 0.544 | F 56% |
| 51 | 19.64 to 19.91 | 0.34 | 0.10 | 0.462 | F 66% |
| 52 | 19.82 to 20.93 | 0.48 | 0.12 | 0.447 | F 63% |
| 53 | 21.04 to 21.78 | 0.69 | 0.10 | 0.412 | F 64% |
| 54 | 22.10 to 22.45 | 0.04 | 0.03 | 0.384 | F 80% |
| 55 | 25.24 to 25.33 | 0.11 | 0.01 | 0.297 | F 89% |
| 56 | 26.00 to 26.65 | 0.13 | 0.03 | 0.272 | F 59% |
| 57 | 26.76 to 27.78 | 0.26 | 0.06 | 0.251 | F 58% |
| 58 | 29.49 to 29.90 | 0.13 | 0.01 | 0.199 | B 68% |
| 59 | 33.15 to 33.89 | −0.29 | 0.07 | 0.137 | B 77% |
| 60 | 33.76 to 34.77 | 0.07 | 0.08 | 0.127 | B 78% |
| 61 | 35.93 to 36.36 | 0.00 | 0.04 | 0.103 | B 77% |
| 62 | 36.57 to 37.12 | −0.15 | 0.02 | 0.097 | B 77% |
| 63 | 36.86 to 37.42 | −0.05 | 0.04 | 0.093 | B 77% |
| 64 | 37.39 to 38.16 | −0.02 | 0.03 | 0.088 | B 77% |
| 65 | 37.94 to 38.75 | −0.02 | 0.02 | 0.082 | B 77% |
| 66 | 38.53 to 40.15 | 0.00 | 0.02 | 0.072 | B 77% |

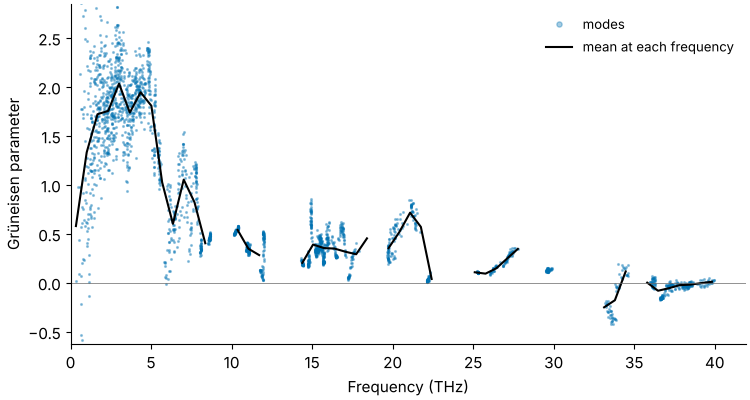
The volume Grüneisen parameters of 2,500 modes of S18 picked at random from the mesh, of which 18 lie outside the plot. A positive one softens as the crystal swells. Modes with a negative one hold 2.0% of the heat capacity at 300 K.

#### Expansion to first order

Warming at a fixed cell builds up a thermal pressure, positive in compression, whose slope with temperature is Σ c·γᵢ/V over the modes, where c is a mode's heat capacity. Letting the cell yield turns that into α = S·Σ c·γ/V. At 300 K, Cv = 2.0981 k per atom and V = 12.339 Å³ per atom, so Cv/V = 2.3477 MPa/K.

| Direction | γ, weighted by heat capacity | Thermal pressure's slope (MPa/K) | α (10⁻⁶/K) |
| --- | --- | --- | --- |
| xx | 1.253 | 2.941 | 27.59 |
| yy | 0.988 | 2.319 | 15.76 |
| zz | 1.118 | 2.625 | 100.76 |
| yz | 0.179 | 0.420 | 2.29 |
| xz | 0.103 | 0.242 | −19.21 |
| xy | 0.243 | 0.571 | 66.98 |

The first three add up to a volume coefficient of 144.1×10⁻⁶/K, and the shears are engineering strains. The tensor's principal values are −12.8, 54.7, 102.1×10⁻⁶/K. Zero-point motion alone swells the static cell by 1.69% in volume. The heat capacity at constant pressure adds T·V·α·C·α, which is 0.1117 k per atom at 300 K.

| T (K) | γ = αBV/Cv | α along a (10⁻⁶/K) | along b | along c | α volume | Volume over the static one (%) | Cp (J/(K mol of atoms)) |
| --- | --- | --- | --- | --- | --- | --- | --- |
| 30 | 1.909 | −1.51 | 50.15 | 5.71 | 43.59 | 1.740 | 2.989 |
| 40 | 1.840 | 1.42 | 60.81 | 12.31 | 60.88 | 1.792 | 4.342 |
| 50 | 1.784 | 4.41 | 67.98 | 17.86 | 74.82 | 1.860 | 5.520 |
| 75 | 1.658 | 10.44 | 78.10 | 27.09 | 98.18 | 2.079 | 7.838 |
| 100 | 1.545 | 14.60 | 83.33 | 32.07 | 111.82 | 2.343 | 9.632 |
| 125 | 1.446 | 17.65 | 86.60 | 34.95 | 120.67 | 2.635 | 11.165 |
| 150 | 1.361 | 20.03 | 88.87 | 36.77 | 126.95 | 2.945 | 12.533 |
| 200 | 1.232 | 23.56 | 91.82 | 38.89 | 135.33 | 3.602 | 14.878 |
| 250 | 1.142 | 25.96 | 93.63 | 40.08 | 140.61 | 4.293 | 16.792 |
| 300 | 1.077 | 27.59 | 94.82 | 40.85 | 144.12 | 5.005 | 18.374 |

Under 30 K the mesh is too coarse for the few modes that count. By 350 K the strain from warming has passed 1.7% in the mean or 3% in one direction, and a theory of first order gives no value.

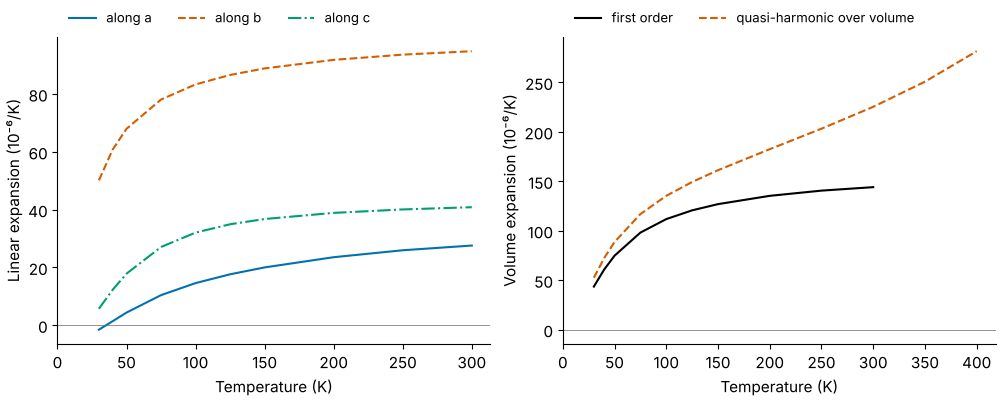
The coefficients of thermal expansion of S18, along the conventional cell's axes to first order (left) and of its volume (right). The first-order curves end before the strain from warming passes 1.7% in the mean or 3% in one direction. The quasi-harmonic curve ends where its least free energy leaves the volumes in the fit, or at 1,000 K.

#### The quasi-harmonic approximation over volume

At each of these volumes the cell's shape and the atoms were relaxed in the static potential, and the phonons were calculated again. Energies are in meV per atom, the static one being measured from the static minimum.

| Change (%) | Volume (Å³/atom) | Static energy | Static pressure (GPa) | Lowest mode (THz) | Mean (THz) | Phonons' free energy at 0 K | 300 K | 600 K | 900 K | In the fit |
| --- | --- | --- | --- | --- | --- | --- | --- | --- | --- | --- |
| −3.5 | 11.907 | 0.91 | 0.715 | 0.24i | 13.229 | 82.07 | 45.26 | −48.20 | −176.39 | no |
| −2.0 | 12.092 | 0.29 | 0.381 | 0.27i | 13.160 | 81.64 | 44.00 | −50.57 | −179.91 | yes |
| −1.0 | 12.215 | 0.07 | 0.182 | 0.31i | 13.115 | 81.36 | 43.12 | −52.26 | −182.41 | yes |
| 0.0 | 12.339 | 0.00 | 0.000 | 0.28i | 13.078 | 81.13 | 42.48 | −53.45 | −184.18 | yes |
| 1.0 | 12.462 | 0.07 | −0.169 | 0.28i | 13.043 | 80.91 | 41.83 | −54.68 | −186.01 | yes |
| 2.0 | 12.585 | 0.26 | −0.325 | 0.29i | 13.007 | 80.69 | 41.14 | −55.98 | −187.93 | yes |
| 3.5 | 12.771 | 0.76 | −0.533 | 0.35i | 12.954 | 80.36 | 40.07 | −58.03 | −190.97 | yes |
| 5.0 | 12.956 | 1.48 | −0.712 | 0.37i | 12.904 | 80.05 | 39.07 | −59.93 | −193.80 | yes |
| 7.0 | 13.202 | 2.73 | −0.915 | 0.43i | 12.845 | 79.68 | 37.87 | −62.23 | −197.22 | yes |
| 9.5 | 13.511 | 4.70 | −1.112 | 0.48i | 12.771 | 79.22 | 36.11 | −65.61 | −202.23 | yes |

Modes that are imaginary or under 0.1 THz are left out of the sums, and take their entropy with them. So the fit uses the longest run of volumes round the static one in which a real lowest mode keeps a third of its frequency, the share that is left out changes by under 0.05%, the cell relaxed, and the results lie on smooth curves.

The static energy is fitted by a third-order Birch–Murnaghan curve, which gives the calculated pressures within 0.01 GPa, and the phonons' free energy by a parabola, which misses it at 300 K by at most 0.098 meV per atom. Their sum F is least at the equilibrium volume. There B = V·∂²F/∂V², α = (∂s/∂V)/B with s the entropy, and Cp = Cv + T·V·B·α².

| T (K) | Volume (Å³/atom) | B (GPa) | α volume (10⁻⁶/K) | The same to first order | Cp (J/(K mol of atoms)) |
| --- | --- | --- | --- | --- | --- |
| 0 | 12.5552 | 16.3 | 0.0 | 0.0 | 0.000 |
| 50 | 12.5811 | 15.9 | 88.7 | 74.8 | 5.675 |
| 75 | 12.6138 | 15.6 | 116.9 | 98.2 | 7.990 |
| 100 | 12.6538 | 15.2 | 135.4 | 111.8 | 9.786 |
| 125 | 12.6989 | 14.7 | 149.4 | 120.7 | 11.334 |
| 150 | 12.7486 | 14.3 | 161.3 | 127.0 | 12.728 |
| 200 | 12.8585 | 13.3 | 182.5 | 135.3 | 15.150 |
| 250 | 12.9834 | 12.3 | 203.3 | 140.6 | 17.183 |
| 300 | 13.1228 | 11.3 | 225.4 | 144.1 | 18.933 |
| 350 | 13.2799 | 10.2 | 250.8 | none | 20.496 |
| 400 | 13.4573 | 9.1 | 281.6 | none | 21.954 |

By 450 K the least free energy has left the volumes in the fit, and no value is given.

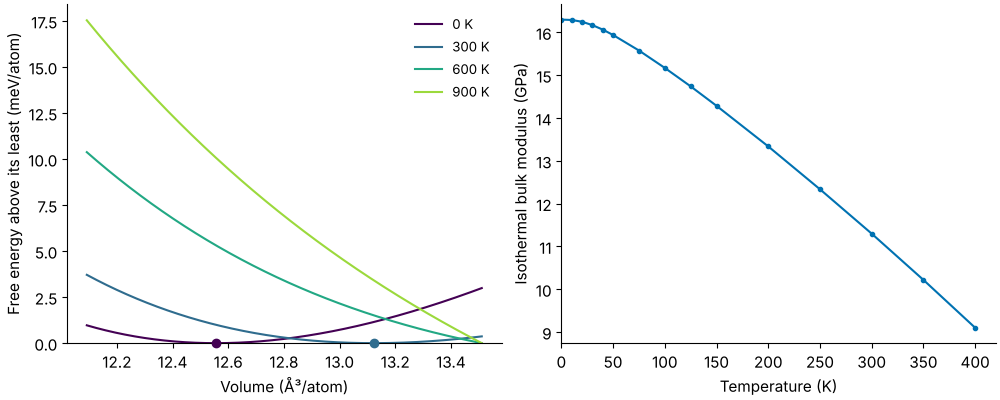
The fitted quasi-harmonic free energy of S18 against volume, each curve measured from its own lowest value, with a dot on each minimum that lies inside the range (left). The bulk modulus is the curvature at the minimum (right).

#### Error bars

The first-order calculation was repeated with a supercell of 1298 atoms, a mesh of 6×6×6 and strains of ±1.0%. Its lowest mode is 0.24i THz. At 300 K the two runs give the following.

| Run | α along a (10⁻⁶/K) | along b | along c | α volume | γ = αBV/Cv | Static B (GPa) | Cp (J/(K mol of atoms)) | Entropy (J/(K mol of atoms)) |
| --- | --- | --- | --- | --- | --- | --- | --- | --- |
| Main | 27.59 | 94.82 | 40.85 | 144.12 | 1.08 | 17.55 | 18.37 | 23.45 |
| Repeated | 33.74 | 96.36 | 37.25 | 154.81 | 1.16 | 17.63 | 18.49 | 23.49 |

The fit over volume was repeated without an outer volume.

| Fit | B (GPa) | α volume (10⁻⁶/K) |
| --- | --- | --- |
| All volumes | 11.30 | 225.36 |
| Without the smallest | 10.47 | 245.73 |
| Without the largest | 12.83 | 188.24 |

| Value | Source | Arithmetic | Change |
| --- | --- | --- | --- |
| Volume expansion, first order (10⁻⁶/K) | supercell, mesh and strain | 154.81 − 144.12 | 10.69 |
| Volume expansion, first order (10⁻⁶/K) | the two theories | 225.36 − 144.12 | 81.24 |
| Volume expansion, quasi-harmonic over volume (10⁻⁶/K) | the two theories | 144.12 − 225.36 | −81.24 |
| Volume expansion, quasi-harmonic over volume (10⁻⁶/K) | the fit's range | 188.24 − 225.36 | −37.12 |
| Grüneisen parameter, αBV/Cv | supercell, mesh and strain | 1.16 − 1.08 | 0.08 |
| Grüneisen parameter, αBV/Cv | the two theories | 81.24 × 0.0075, which is BV/Cv in 10⁶ K | 0.61 |
| Cp (J/(K mol of atoms)) | supercell, mesh and strain | 18.49 − 18.37 | 0.12 |
| Cp (J/(K mol of atoms)) | the expansion's bar | 2 × 81.94/169.66 × 0.93, which is Cp − Cv; 169.66 is the sum of the principal expansions without their signs | 0.90 |
| Vibrational entropy (J/(K mol of atoms)) | supercell, mesh and strain | 23.49 − 23.45 | 0.04 |
| Static bulk modulus (GPa) | supercell, mesh and strain | 17.63 − 17.55 | 0.08 |
| Bulk modulus, quasi-harmonic over volume (GPa) | the fit's range | 12.83 − 11.30 | 1.53 |

A value's bar is the root of the sum of the squares of its changes, and at least one in the last place that is printed.

### The polymorph's values

| At 300 K | Value | Error bar | The bar covers |
| --- | --- | --- | --- |
| Volume expansion, first order (10⁻⁶/K) | 144.1 | ±81.9 | supercell, mesh and strain; the two theories |
| Volume expansion, quasi-harmonic over volume (10⁻⁶/K) | 225.4 | ±89.3 | the two theories; the fit's range |
| Grüneisen parameter, αBV/Cv | 1.08 | ±0.62 | supercell, mesh and strain; the two theories |
| Cp (J/(K mol of atoms)) | 18.37 | ±0.91 | supercell, mesh and strain; the expansion's bar |
| Vibrational entropy (J/(K mol of atoms)) | 23.45 | ±0.04 | supercell, mesh and strain |
| Static bulk modulus (GPa) | 17.5 | ±0.1 | supercell, mesh and strain |
| Bulk modulus, quasi-harmonic over volume (GPa) | 11.3 | ±1.5 | the fit's range |
| Cp (J/(g K)) | 0.822 | ±0.041 | supercell, mesh and strain; the expansion's bar |
| Debye temperature of the hot limit, from the mean square frequency (K) | 1073 | not calculated | nothing |

The linear expansion of S18 at 300 K, to first order and in 10⁻⁶/K, is:

| Run | Along a | Along b | Along c | Least principal value | Middle | Greatest |
| --- | --- | --- | --- | --- | --- | --- |
| Main | 27.6 | 94.8 | 40.9 | −12.8 | 54.7 | 102.1 |
| Repeated with other settings | 33.7 | 96.4 | 37.3 | −3.8 | 47.5 | 111.2 |

As a test, six supercells were drawn from the harmonic phonons' own distribution of displacements, with zero-point motion. This is the rms force that the harmonic constants miss in them, as a share of the whole, at the first of 100, 300 and 600 K where it passes 40%. The test's supercell is smaller than the phonons', and has harmonic constants of its own. A large share need not shift an element's mean frequency much.

| T (K) | All atoms of S18 | B | F | Na | Sb |
| --- | --- | --- | --- | --- | --- |
| 100 | 29% | 24% | 33% | 43% | 27% |
| 300 | 56% | 37% | 64% | 61% | 46% |

No bar covers anharmonicity beyond the quasi-harmonic level or the functional's error. With the force constants interpolated between the supercell's own wave vectors, S18 has imaginary modes down to 0.29i THz, which are left out of any sum that meets them. At q = (1/18, −1/6, 1/18) in the conventional cell's reciprocal axes, interpolation gives 0.29i THz, and a supercell that holds that wave vector gives 0.50 THz. So that mode is an artefact of the interpolation. In S18 56% of the rms force at 300 K isn't harmonic, so its values at that temperature and above are rough. For Na in S18 43% of the rms force isn't harmonic at 100 K, so that element's motion is rough from there. No separate long-range electric term is added to the phonons, so the splitting of longitudinal from transverse optical modes is missing at Γ and rough near it. Values above room temperature assume that the phase survives.

The route over volume fits a parabola to the phonons' free energy and entropy. On the same volumes, other polynomials give:

| T (K) | Fit | Volume expansion (10⁻⁶/K) | Bulk modulus (GPa) |
| --- | --- | --- | --- |
| 300 | Parabola, as above | 225.4 | 11.3 |
| 300 | Cubic | 267.7 | 9.5 |
| 300 | Quartic | 265.7 | 9.5 |

So these quasi-harmonic values hang on the fit's order, which no bar covers. The higher orders also follow the noise more, so they don't replace the parabola's.

## Inelastic neutron scattering of polymorph S18

The phonons here are calculated in the learned interatomic potential that was used for the structure search.

A neutron that creates a phonon loses that phonon's energy, so the scattering at each momentum transfer Q maps the spectrum. For one mode of angular frequency ω and eigenvector e, the strength is |Σ b·exp(−Q·U·Q/2)·(Q·e)/√m|²·(n + 1)·ħ/(2ω). Σ runs over the primitive cell's N atoms, b is the natural element's coherent scattering length in pymatgen's table, U the atom's mean square displacement, m its mass and n the mode's occupation. The dynamical matrix is taken at Q with the atoms' positions in its phases, so e already holds the phase factor through which the atoms interfere. S(Q, E) is the sum of the strengths in an energy bin, averaged over the directions of Q, and divided by N and by the bin's width. Modes under 0.1 THz are left out.

### Polymorph S18

The phonons are the learned potential's, from a supercell of 3344 atoms. In each of 40 shells of Q, 0.25 1/Å thick, 100 vectors were drawn at random. The table gives S(Q, E) in thousandths of fm² per meV and atom, averaged over ranges of Q in 1/Å. Empty rows are skipped. Below the optical modes the scattering comes from few of the vectors, and is the least sure. Warming fills the low modes, but its thermal factor also weakens every one-phonon line, so the warm spectrum can lie under the cold one at high energies.

| Energy (meV) | 20 K, Q 0 to 2 | 20 K, Q 2 to 4 | 20 K, Q 4 to 6 | 20 K, Q 6 to 8 | 20 K, Q 8 to 10 | 300 K, Q 2 to 10 |
| --- | --- | --- | --- | --- | --- | --- |
| 0.0 to 2.6 | 4.0 | 45.0 | 84.3 | 119.9 | 230.5 | 293.0 |
| 2.6 to 5.2 | 13.9 | 103.8 | 268.8 | 437.2 | 581.9 | 496.5 |
| 5.2 to 7.8 | 12.3 | 91.7 | 226.2 | 366.8 | 519.6 | 295.1 |
| 7.8 to 10.5 | 10.3 | 75.0 | 189.0 | 287.6 | 423.4 | 190.2 |
| 10.5 to 13.1 | 8.7 | 62.0 | 152.3 | 239.4 | 345.6 | 139.7 |
| 13.1 to 15.7 | 5.2 | 36.0 | 86.5 | 139.2 | 200.0 | 69.6 |
| 15.7 to 18.3 | 4.0 | 23.9 | 59.8 | 97.3 | 137.6 | 45.6 |
| 18.3 to 20.9 | 2.2 | 13.5 | 33.0 | 52.8 | 74.3 | 25.3 |
| 20.9 to 23.5 | 2.2 | 13.2 | 31.2 | 52.8 | 75.9 | 23.1 |
| 23.5 to 26.2 | 0.8 | 5.7 | 13.7 | 22.3 | 32.9 | 8.7 |
| 26.2 to 28.8 | 1.7 | 9.4 | 22.8 | 39.3 | 51.0 | 13.7 |
| 28.8 to 31.4 | 1.0 | 5.6 | 15.2 | 23.9 | 31.8 | 8.8 |
| 31.4 to 34.0 | 2.2 | 10.5 | 28.2 | 45.6 | 60.1 | 12.5 |
| 34.0 to 36.6 | 0.8 | 5.2 | 12.8 | 18.1 | 27.7 | 4.9 |
| 41.9 to 44.5 | 1.4 | 7.6 | 20.7 | 33.2 | 42.0 | 7.7 |
| 44.5 to 47.1 | 1.4 | 6.9 | 19.7 | 29.5 | 40.2 | 6.9 |
| 47.1 to 49.7 | 1.2 | 6.4 | 19.0 | 29.7 | 37.5 | 7.0 |
| 57.6 to 60.2 | 0.4 | 2.3 | 9.0 | 12.8 | 16.4 | 2.8 |
| 60.2 to 62.8 | 0.9 | 4.7 | 17.6 | 26.3 | 35.7 | 6.9 |
| 62.8 to 65.4 | 2.0 | 9.2 | 41.3 | 58.4 | 78.6 | 14.8 |
| 65.4 to 68.0 | 0.7 | 3.8 | 12.5 | 19.0 | 24.3 | 5.1 |
| 68.0 to 70.6 | 0.6 | 3.1 | 9.9 | 16.1 | 20.8 | 3.9 |
| 70.6 to 73.3 | 0.1 | 1.9 | 8.9 | 10.3 | 17.9 | 3.5 |
| 73.3 to 75.9 | 0.0 | 0.2 | 0.6 | 1.0 | 1.0 | 0.3 |
| 81.1 to 83.7 | 0.6 | 3.3 | 11.0 | 17.4 | 24.4 | 5.2 |
| 83.7 to 86.3 | 0.1 | 0.7 | 2.0 | 3.2 | 4.7 | 1.0 |
| 86.3 to 89.0 | 0.5 | 1.9 | 6.0 | 10.4 | 12.4 | 2.7 |
| 89.0 to 91.6 | 0.1 | 0.4 | 1.4 | 2.3 | 2.8 | 0.6 |
| 91.6 to 94.2 | 0.4 | 1.4 | 4.6 | 8.1 | 9.9 | 1.9 |
| 102.0 to 104.7 | 0.6 | 1.3 | 4.9 | 8.2 | 10.4 | 1.8 |
| 104.7 to 107.3 | 0.0 | 0.0 | 0.1 | 0.1 | 0.2 | 0.0 |
| 107.3 to 109.9 | 0.4 | 2.0 | 4.9 | 8.9 | 11.9 | 2.5 |
| 109.9 to 112.5 | 0.2 | 1.3 | 2.9 | 5.2 | 7.5 | 1.5 |
| 112.5 to 115.1 | 0.1 | 0.9 | 2.0 | 3.8 | 4.9 | 1.1 |
| 120.4 to 123.0 | 0.2 | 2.0 | 3.4 | 7.4 | 10.0 | 2.2 |
| 123.0 to 125.6 | 0.1 | 0.5 | 1.1 | 1.9 | 3.3 | 0.6 |
| 136.1 to 138.7 | 0.2 | 1.5 | 2.4 | 5.8 | 7.1 | 1.4 |
| 138.7 to 141.3 | 0.2 | 2.1 | 3.0 | 7.4 | 8.3 | 1.8 |
| 141.3 to 143.9 | 0.1 | 1.5 | 2.1 | 4.8 | 6.3 | 1.4 |
| 143.9 to 146.5 | 0.0 | 0.0 | 0.0 | 0.0 | 0.0 | 0.0 |
| 146.5 to 149.1 | 0.0 | 0.4 | 0.4 | 1.0 | 1.5 | 0.3 |
| 149.1 to 151.8 | 0.3 | 3.4 | 4.4 | 11.2 | 13.8 | 2.8 |
| 151.8 to 154.4 | 0.3 | 3.5 | 4.8 | 11.2 | 15.1 | 3.2 |
| 154.4 to 157.0 | 0.2 | 2.3 | 3.0 | 7.5 | 11.2 | 2.2 |
| 157.0 to 159.6 | 0.2 | 2.5 | 3.2 | 7.8 | 10.9 | 2.3 |
| 159.6 to 162.2 | 0.0 | 0.6 | 0.9 | 2.4 | 2.3 | 0.6 |
| 162.2 to 164.8 | 0.1 | 1.8 | 2.3 | 4.8 | 8.1 | 1.6 |
| 164.8 to 167.5 | 0.0 | 0.2 | 0.3 | 0.7 | 0.9 | 0.2 |

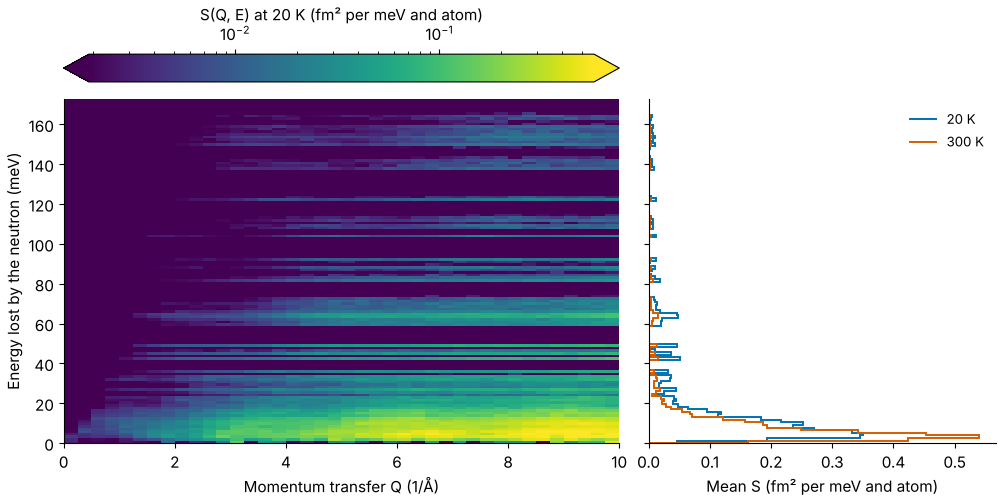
The coherent one-phonon scattering by a powder of S18 at 20 K (left, on a logarithmic scale), and its mean over Q from 2 to 10 1/Å at two temperatures (right). The speckle comes from sampling 100 vectors in each shell of Q.

These are the peaks of the mean spectrum at 20 K. A peak is a bin, 1.31 meV wide, that stands over three combined standard errors above the dip between it and any higher one. The search starts after the first bin that lies wholly above 0.1 THz, and at most the ten highest are listed.

| Energy (meV) | THz | S (fm² per meV and atom) | Standard error of S over ten batches of directions |
| --- | --- | --- | --- |
| 4.6 | 1.11 | 0.3507 | ±0.0063 |
| 21.6 | 5.22 | 0.0453 | ±0.0011 |
| 26.8 | 6.49 | 0.0442 | ±0.0009 |
| 33.4 | 8.07 | 0.0365 | ±0.0008 |
| 36.0 | 8.70 | 0.0311 | ±0.0007 |
| 42.5 | 10.28 | 0.0518 | ±0.0008 |
| 45.1 | 10.91 | 0.0370 | ±0.0003 |
| 49.1 | 11.86 | 0.0463 | ±0.0007 |
| 63.5 | 15.34 | 0.0474 | ±0.0006 |
| 81.8 | 19.77 | 0.0183 | ±0.0003 |

### Limits

As a test, six supercells were drawn from the harmonic phonons' own distribution of displacements, with zero-point motion. This is the rms force that the harmonic constants miss in them, as a share of the whole, at the first of 100, 300 and 600 K where it passes 40%. The test's supercell is smaller than the phonons', and has harmonic constants of its own. A large share need not shift an element's mean frequency much.

| T (K) | All atoms of S18 | B | F | Na | Sb |
| --- | --- | --- | --- | --- | --- |
| 100 | 29% | 24% | 33% | 43% | 27% |
| 300 | 56% | 37% | 64% | 61% | 46% |

The bars cover the sampling alone. Incoherent scattering, absorption, scattering by several phonons and the modes' widths are left out, as is which Q and E an instrument can reach. With the force constants interpolated between the supercell's own wave vectors, S18 has imaginary modes down to 0.29i THz, which are left out of any sum that meets them. At q = (1/18, −1/6, 1/18) in the conventional cell's reciprocal axes, interpolation gives 0.29i THz, and a supercell that holds that wave vector gives 0.50 THz. So that mode is an artefact of the interpolation. In S18 56% of the rms force at 300 K isn't harmonic, so its values at that temperature and above are rough. For Na in S18 43% of the rms force isn't harmonic at 100 K, so that element's motion is rough from there. No separate long-range electric term is added to the phonons, so the splitting of longitudinal from transverse optical modes is missing at Γ and rough near it. Neutrons are strongly absorbed by natural B, and that absorption is left out.

## Powder patterns and thermal motion of polymorph S18

DFT here is VASP in r²SCAN+rVV10.

The phonons here are calculated in the learned interatomic potential that was used for the structure search.

A powder pattern is how a laboratory would recognise the phase. The lines' places follow from the cell by Bragg's law, λ = 2d sin θ, and their strengths from the structure factor F = Σ f·exp(−2π² g·U·g)·exp(2πi g·r), summed over the atoms. Here g is the reciprocal vector of length 1/d, r an atom's place, U its tensor of mean square displacements, and f its scattering strength. For X-rays f starts at the atomic number and falls with sin θ/λ, and for neutrons it's a fixed length, which doesn't grow with the atomic number. Both come from standard tables for neutral, natural atoms. The wavelength is set to λ = 1.5406 Å (copper Kα₁) throughout.

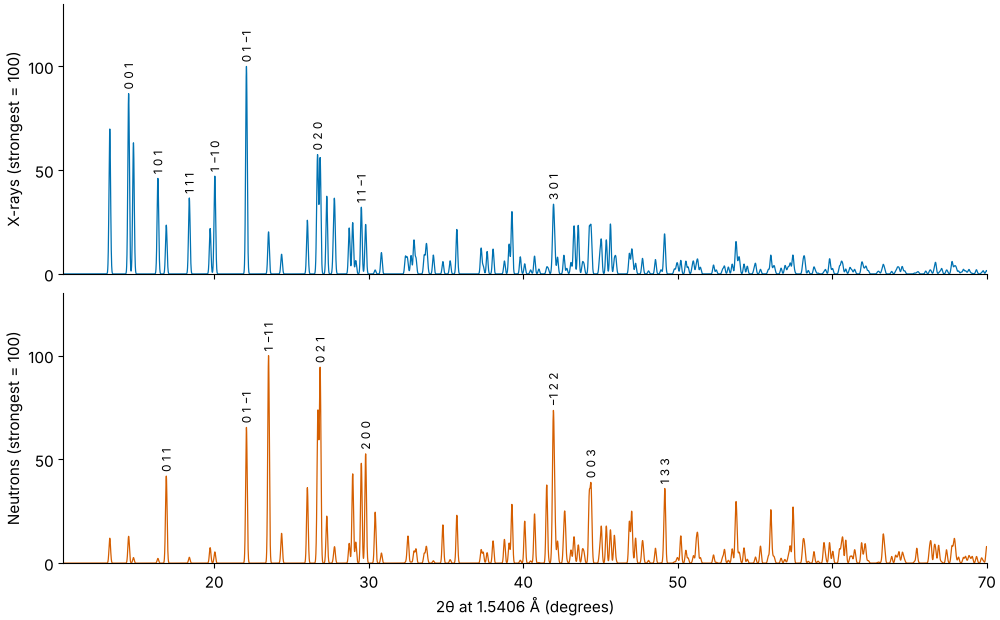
The calculated powder pattern of S18, for X-rays (top) and neutrons (bottom). Lines are given a full width of 0.12°, and some strong peaks are labelled, in the conventional cell of S18, by the reflection that adds the most at their top.

### Polymorph S18

DFT's static cell, in P1, has a = 6.446, b = 6.764 and c = 6.793 Å, with α = 73.0°, β = 68.0° and γ = 82.7°. The thermal strain comes from the learned potential's phonons in twelve strained cells. To first order it is the elastic compliance times Σ E·γ/V, where E is a mode's energy with its zero-point part, γ its Grüneisen tensor and V the volume. At 300 K that gives 1.07%, 3.10% and 1.44% along a, b and c. The cell then has a = 6.515, b = 6.974 and c = 6.891 Å, with α = 73.3°, β = 66.9° and γ = 82.8°, which is 5.1% larger in volume. The fractional coordinates are left as DFT's.

#### Thermal motion

An atom of mass m has U = Σ E·e·e*/(m·ω²), averaged over the mesh's wave vectors and summed over the branches, where E is a mode's energy with its zero-point part and e the atom's part of its eigenvector. These come from the learned potential's harmonic phonons, on a mesh of 10×10×8. A finite mesh misses a little of the longest waves' motion. At 300 K the distinct sites have the following, in Å², with B = 8π²U for the mean.

| Element and Wyckoff letter | x | y | z | Least U | Middle | Greatest | Mean U | B |
| --- | --- | --- | --- | --- | --- | --- | --- | --- |
| B a | 0.1977 | 0.2374 | 0.3042 | 0.0167 | 0.0201 | 0.0347 | 0.0238 | 1.88 |
| B a | 0.6396 | 0.0389 | 0.7133 | 0.0148 | 0.0171 | 0.0363 | 0.0228 | 1.80 |
| B a | 0.6262 | 0.4242 | 0.0969 | 0.0160 | 0.0178 | 0.0427 | 0.0255 | 2.01 |
| B a | 0.2293 | 0.6318 | 0.6598 | 0.0138 | 0.0178 | 0.0488 | 0.0268 | 2.12 |
| F a | 0.6820 | 0.2039 | 0.5296 | 0.0230 | 0.0553 | 0.0943 | 0.0575 | 4.54 |
| F a | 0.7266 | 0.0597 | 0.8609 | 0.0154 | 0.0285 | 0.0976 | 0.0472 | 3.73 |
| F a | 0.2874 | 0.4298 | 0.7317 | 0.0257 | 0.0547 | 0.0665 | 0.0490 | 3.87 |
| F a | 0.6066 | 0.5462 | 0.2367 | 0.0169 | 0.0378 | 0.0529 | 0.0359 | 2.83 |
| F a | 0.1339 | 0.1716 | 0.5276 | 0.0221 | 0.0439 | 0.0914 | 0.0525 | 4.14 |
| F a | 0.4643 | 0.2516 | 0.2288 | 0.0192 | 0.0350 | 0.0757 | 0.0433 | 3.42 |
| F a | 0.1226 | 0.4344 | 0.2307 | 0.0251 | 0.0330 | 0.0456 | 0.0346 | 2.73 |
| F a | 0.1737 | 0.1006 | 0.2050 | 0.0177 | 0.0469 | 0.0616 | 0.0420 | 3.32 |
| F a | 0.8707 | 0.8347 | 0.2205 | 0.0196 | 0.0336 | 0.0494 | 0.0342 | 2.70 |
| F a | 0.1341 | 0.6534 | 0.4966 | 0.0140 | 0.0262 | 0.0781 | 0.0394 | 3.11 |
| F a | 0.4212 | 0.9828 | 0.8082 | 0.0150 | 0.0304 | 0.0784 | 0.0413 | 3.26 |
| F a | 0.1007 | 0.7241 | 0.8184 | 0.0170 | 0.0301 | 0.0542 | 0.0338 | 2.67 |
| F a | 0.4428 | 0.7502 | 0.5347 | 0.0146 | 0.0213 | 0.0564 | 0.0308 | 2.43 |
| F a | 0.8333 | 0.3344 | 0.0315 | 0.0194 | 0.0284 | 0.1191 | 0.0556 | 4.39 |
| F a | 0.7722 | 0.8589 | 0.6252 | 0.0153 | 0.0194 | 0.0594 | 0.0314 | 2.48 |
| F a | 0.5603 | 0.5321 | 0.9240 | 0.0214 | 0.0511 | 0.0994 | 0.0573 | 4.52 |
| Na a | 0.0623 | 0.0705 | 0.9084 | 0.0174 | 0.0235 | 0.0430 | 0.0280 | 2.21 |
| Sb a | 0.7766 | 0.6193 | 0.4842 | 0.0152 | 0.0160 | 0.0223 | 0.0178 | 1.41 |

| T (K) | Mean U of B | Mean U of F | Mean U of Na | Mean U of Sb |
| --- | --- | --- | --- | --- |
| 0 | 0.0041 | 0.0062 | 0.0056 | 0.0019 |
| 100 | 0.0096 | 0.0157 | 0.0107 | 0.0062 |
| 200 | 0.0171 | 0.0291 | 0.0191 | 0.0120 |
| 300 | 0.0247 | 0.0429 | 0.0280 | 0.0178 |
| 400 | 0.0325 | 0.0568 | 0.0370 | 0.0237 |
| 600 | 0.0481 | 0.0847 | 0.0551 | 0.0355 |
| 900 | 0.0717 | 0.1268 | 0.0824 | 0.0532 |

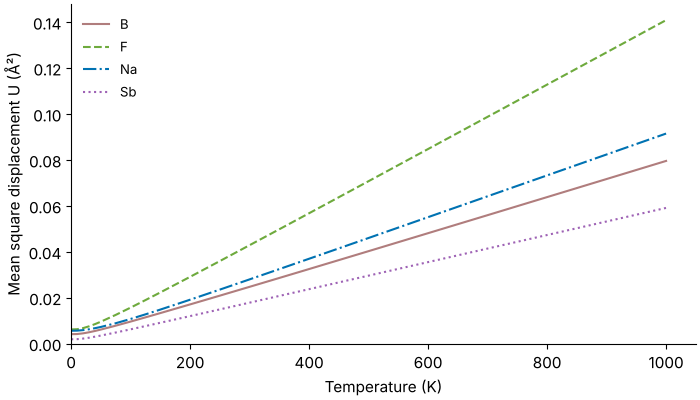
The harmonic mean square displacement along one direction in S18, averaged over directions and over each element's atoms. What remains at 0 K is zero-point motion.

#### The strongest X-ray line, worked through

For 0 1 −1, d = 4.0214 Å, so 2θ = 22.09° and sin θ/λ = 0.1243 per Å. Each element's sum is over its atoms in the calculated cell of 22, and holds their phases and thermal factors.

| Element | f (electrons) | Sum, real part | Imaginary part |
| --- | --- | --- | --- |
| B | 3.69 | 0.925 | 1.140 |
| F | 7.96 | 0.799 | 2.207 |
| Na | 9.38 | 0.504 | 0.818 |
| Sb | 45.71 | 0.644 | 0.732 |

Adding f times each sum gives |F| = 76.8 electrons. The line's strength is |F|² times the number of equivalent reflections, 2, times the Lorentz and polarisation factor (1 + cos²2θ)/(sin²θ·cos θ) = 51.6. Neutrons have the same form without the factor 1 + cos²2θ.

#### Lines

From 2θ = 3.1° to 70°, 224 distinct reflections reach 1% of the strongest for X-rays or for neutrons. These are the 150 strongest. Reflections that overlap are listed apart.

| h k l | d (Å) | 2θ (°) | Equivalents | X-ray F (electrons) | X-ray strength (strongest = 100) | Neutron F (fm) | Neutron strength (strongest = 100) |
| --- | --- | --- | --- | --- | --- | --- | --- |
| 0 1 0 | 6.6802 | 13.24 | 2 | 38.0 | 69.8 | 7.7 | 12.0 |
| 0 0 1 | 6.1194 | 14.46 | 2 | 46.3 | 86.9 | 8.7 | 12.9 |
| 1 0 0 | 5.9913 | 14.77 | 2 | 40.3 | 63.2 | 4.0 | 2.7 |
| 1 0 1 | 5.4151 | 16.36 | 2 | 38.2 | 46.0 | 4.1 | 2.3 |
| 0 1 1 | 5.2421 | 16.90 | 2 | 28.2 | 23.5 | 18.2 | 41.9 |
| 1 1 1 | 4.8207 | 18.39 | 2 | 38.4 | 36.6 | 5.1 | 2.8 |
| 1 1 0 | 4.4942 | 19.74 | 2 | 32.0 | 21.9 | 9.0 | 7.5 |
| 1 −1 0 | 4.4270 | 20.04 | 2 | 47.6 | 47.1 | 7.7 | 5.4 |
| 0 1 −1 | 4.0214 | 22.09 | 2 | 76.8 | 100.0 | 29.6 | 65.4 |
| 1 −1 1 | 3.7799 | 23.52 | 2 | 36.9 | 20.3 | 38.9 | 100.0 |
| 1 0 −1 | 3.6509 | 24.36 | 2 | 26.2 | 9.5 | 15.2 | 14.3 |
| −1 1 1 | 3.4206 | 26.03 | 2 | 46.4 | 25.9 | 25.8 | 36.3 |
| 0 2 0 | 3.3401 | 26.67 | 2 | 55.8 | 35.5 | 15.1 | 11.9 |
| 1 1 2 | 3.3341 | 26.72 | 2 | 50.1 | 28.6 | 35.2 | 64.2 |
| 0 2 1 | 3.3169 | 26.86 | 2 | 70.1 | 55.4 | 42.5 | 92.8 |
| 1 0 2 | 3.2659 | 27.28 | 2 | 58.6 | 37.4 | 21.3 | 22.6 |
| 1 2 1 | 3.2145 | 27.73 | 2 | 38.9 | 15.9 | 6.1 | 1.8 |
| 2 0 1 | 3.2072 | 27.79 | 2 | 51.4 | 27.6 | 12.1 | 7.0 |
| 0 1 2 | 3.1042 | 28.74 | 2 | 47.7 | 22.2 | 14.5 | 9.5 |
| 2 1 1 | 3.0804 | 28.96 | 2 | 50.8 | 24.7 | 31.1 | 43.0 |
| 0 0 2 | 3.0597 | 29.16 | 2 | 26.1 | 6.4 | 15.2 | 10.1 |
| 1 1 −1 | 3.0234 | 29.52 | 2 | 59.1 | 32.1 | 33.5 | 48.1 |
| 2 0 0 | 2.9956 | 29.80 | 2 | 51.4 | 23.8 | 35.3 | 52.6 |
| 1 2 0 | 2.9363 | 30.42 | 2 | 14.8 | 1.9 | 24.6 | 24.5 |
| 1 −2 0 | 2.8987 | 30.82 | 2 | 35.0 | 10.3 | 11.1 | 4.9 |
| 1 2 2 | 2.7631 | 32.38 | 2 | 32.4 | 7.9 | 3.1 | 0.4 |
| 2 1 2 | 2.7539 | 32.49 | 2 | 29.1 | 6.4 | 7.9 | 2.3 |
| 2 1 0 | 2.7490 | 32.55 | 2 | 17.7 | 2.3 | 18.2 | 11.8 |
| 2 −1 1 | 2.7332 | 32.74 | 2 | 34.6 | 8.8 | 4.0 | 0.6 |
| 2 −1 0 | 2.7180 | 32.93 | 2 | 47.1 | 16.1 | 12.6 | 5.6 |
| 2 0 2 | 2.7076 | 33.06 | 2 | 31.9 | 7.3 | 13.9 | 6.7 |
| −1 2 1 | 2.6657 | 33.59 | 2 | 35.5 | 8.8 | 11.6 | 4.5 |
| 0 2 −1 | 2.6557 | 33.72 | 2 | 41.4 | 11.9 | 14.6 | 7.1 |
| 1 −1 2 | 2.6503 | 33.79 | 2 | 29.0 | 5.8 | 7.9 | 2.1 |
| 0 2 2 | 2.6211 | 34.18 | 2 | 36.8 | 9.1 | 5.9 | 1.1 |
| 1 −2 1 | 2.5760 | 34.80 | 2 | 30.4 | 6.0 | 24.2 | 18.4 |
| 0 1 −2 | 2.5427 | 35.27 | 2 | 31.8 | 6.3 | 7.4 | 1.7 |
| 2 2 1 | 2.5128 | 35.70 | 2 | 59.3 | 21.5 | 27.7 | 23.1 |
| 2 2 2 | 2.4103 | 37.28 | 2 | 47.2 | 12.4 | 15.1 | 6.4 |
| −1 1 2 | 2.4020 | 37.41 | 2 | 26.3 | 3.8 | 13.6 | 5.1 |
| 1 0 −2 | 2.3864 | 37.66 | 2 | 44.6 | 10.8 | 13.6 | 5.0 |
| 2 0 −1 | 2.3632 | 38.05 | 2 | 47.5 | 12.0 | 20.0 | 10.7 |
| 2 −1 2 | 2.3201 | 38.78 | 2 | 35.1 | 6.3 | 21.0 | 11.4 |
| 1 2 −1 | 2.3027 | 39.09 | 2 | 53.5 | 14.3 | 19.4 | 9.6 |
| 0 3 1 | 2.2928 | 39.26 | 2 | 27.9 | 3.8 | 16.9 | 7.2 |
| −2 1 1 | 2.2926 | 39.27 | 2 | 59.9 | 17.8 | 28.3 | 20.3 |
| 1 1 3 | 2.2924 | 39.27 | 2 | 41.3 | 8.4 | 5.7 | 0.8 |
| 1 3 1 | 2.2626 | 39.81 | 2 | 41.4 | 8.2 | 7.5 | 1.4 |
| 2 2 0 | 2.2471 | 40.09 | 2 | 32.1 | 4.9 | 28.8 | 20.2 |
| 2 −2 0 | 2.2135 | 40.73 | 2 | 43.4 | 8.6 | 31.6 | 23.7 |
| 2 1 3 | 2.1732 | 41.52 | 2 | 26.1 | 3.0 | 40.4 | 37.4 |
| 2 −2 1 | 2.1550 | 41.89 | 2 | 34.7 | 5.2 | 21.4 | 10.4 |
| −1 2 2 | 2.1524 | 41.94 | 2 | 46.1 | 9.1 | 38.5 | 33.4 |
| 3 0 1 | 2.1514 | 41.96 | 2 | 68.2 | 19.8 | 37.3 | 31.3 |
| 1 3 2 | 2.1476 | 42.04 | 2 | 52.2 | 11.6 | 32.4 | 23.6 |
| 1 2 3 | 2.1388 | 42.22 | 2 | 43.7 | 8.1 | 21.8 | 10.6 |
| 1 1 −2 | 2.1191 | 42.63 | 2 | 46.6 | 9.0 | 25.7 | 14.4 |
| 3 1 1 | 2.1154 | 42.71 | 2 | 5.7 | 0.1 | 29.3 | 18.7 |
| 1 3 0 | 2.0976 | 43.09 | 2 | 36.9 | 5.5 | 17.2 | 6.3 |
| 2 0 3 | 2.0897 | 43.26 | 2 | 50.7 | 10.2 | 17.4 | 6.5 |
| 3 1 2 | 2.0875 | 43.31 | 2 | 62.0 | 15.3 | 18.9 | 7.6 |
| 1 −3 0 | 2.0770 | 43.54 | 2 | 54.8 | 11.8 | 11.6 | 2.8 |
| 0 3 2 | 2.0754 | 43.57 | 2 | 57.5 | 13.0 | 17.4 | 6.3 |
| 3 0 2 | 2.0638 | 43.83 | 2 | 36.4 | 5.1 | 17.1 | 6.1 |
| 1 −2 2 | 2.0594 | 43.93 | 2 | 33.3 | 4.3 | 15.1 | 4.7 |
| 2 2 3 | 2.0443 | 44.27 | 2 | 73.2 | 20.3 | 38.7 | 30.7 |
| 0 0 3 | 2.0398 | 44.37 | 2 | 66.5 | 16.6 | 35.7 | 26.0 |
| −1 3 1 | 2.0378 | 44.42 | 2 | 43.4 | 7.1 | 25.8 | 13.5 |
| −2 2 1 | 2.0150 | 44.95 | 2 | 46.6 | 7.9 | 16.5 | 5.4 |
| 0 2 −2 | 2.0107 | 45.05 | 2 | 65.6 | 15.6 | 29.3 | 17.1 |
| 3 0 0 | 1.9971 | 45.38 | 2 | 67.7 | 16.4 | 30.2 | 17.9 |
| 3 −1 1 | 1.9863 | 45.64 | 2 | 64.4 | 14.6 | 22.6 | 9.9 |
| 0 2 3 | 1.9856 | 45.65 | 2 | 52.5 | 9.7 | 18.1 | 6.3 |
| 2 3 1 | 1.9757 | 45.89 | 2 | 42.8 | 6.4 | 26.2 | 13.2 |
| 2 3 2 | 1.9718 | 45.99 | 2 | 46.1 | 7.4 | 8.6 | 1.4 |
| 0 3 −1 | 1.9369 | 46.87 | 2 | 54.3 | 9.8 | 32.7 | 19.8 |
| 1 −1 3 | 1.9311 | 47.02 | 2 | 56.5 | 10.6 | 36.2 | 24.1 |
| 3 2 2 | 1.9281 | 47.09 | 2 | 35.0 | 4.0 | 10.1 | 1.9 |
| 3 1 0 | 1.9214 | 47.27 | 2 | 39.6 | 5.1 | 25.7 | 12.0 |
| 3 −1 0 | 1.9055 | 47.69 | 2 | 15.3 | 0.8 | 14.5 | 3.8 |
| 3 2 1 | 1.9045 | 47.71 | 2 | 44.0 | 6.2 | 15.8 | 4.5 |
| 1 −3 1 | 1.9027 | 47.76 | 2 | 18.3 | 1.1 | 16.2 | 4.7 |
| 3 −1 2 | 1.8735 | 48.56 | 2 | 47.5 | 6.9 | 20.3 | 7.2 |
| 2 −1 3 | 1.8534 | 49.11 | 2 | 39.2 | 4.6 | 13.1 | 2.9 |
| 2 2 −1 | 1.8534 | 49.12 | 2 | 44.3 | 5.9 | 20.7 | 7.4 |
| 1 3 3 | 1.8515 | 49.17 | 2 | 63.0 | 11.8 | 41.5 | 29.5 |
| 2 0 −2 | 1.8255 | 49.92 | 2 | 33.6 | 3.2 | 7.5 | 0.9 |
| 0 1 −3 | 1.8230 | 49.99 | 2 | 36.1 | 3.7 | 11.8 | 2.3 |
| −1 3 2 | 1.8160 | 50.20 | 2 | 47.9 | 6.5 | 28.2 | 13.1 |
| 3 0 3 | 1.8050 | 50.52 | 2 | 46.7 | 6.1 | 19.4 | 6.2 |
| 2 3 0 | 1.8002 | 50.67 | 2 | 34.3 | 3.3 | 12.3 | 2.4 |
| 1 3 −1 | 1.7886 | 51.02 | 2 | 43.9 | 5.3 | 14.8 | 3.5 |
| −1 1 3 | 1.7829 | 51.19 | 2 | 12.1 | 0.4 | 14.1 | 3.2 |
| 1 2 −2 | 1.7828 | 51.20 | 2 | 35.7 | 3.5 | 19.4 | 6.0 |
| 3 2 3 | 1.7798 | 51.29 | 2 | 48.2 | 6.3 | 28.1 | 12.6 |
| 2 −3 0 | 1.7743 | 51.46 | 2 | 34.5 | 3.2 | 12.9 | 2.7 |
| 0 3 3 | 1.7474 | 52.31 | 2 | 40.7 | 4.3 | 16.0 | 3.9 |
| 3 2 0 | 1.7256 | 53.02 | 2 | 27.5 | 1.9 | 20.7 | 6.5 |
| 2 −3 1 | 1.7109 | 53.52 | 2 | 35.4 | 3.1 | 17.2 | 4.4 |
| 1 1 4 | 1.7049 | 53.72 | 2 | 34.9 | 3.0 | 21.1 | 6.6 |
| −1 2 3 | 1.7040 | 53.75 | 2 | 51.0 | 6.3 | 25.6 | 9.6 |
| 3 −2 0 | 1.7027 | 53.79 | 2 | 47.3 | 5.4 | 28.0 | 11.6 |
| 2 1 4 | 1.7025 | 53.80 | 2 | 38.8 | 3.7 | 22.7 | 7.6 |
| 2 1 −2 | 1.6990 | 53.92 | 2 | 42.1 | 4.3 | 12.4 | 2.3 |
| −2 3 1 | 1.6973 | 53.98 | 2 | 40.3 | 3.9 | 12.6 | 2.3 |
| −3 1 1 | 1.6884 | 54.29 | 2 | 44.7 | 4.8 | 22.5 | 7.3 |
| 3 3 2 | 1.6824 | 54.50 | 2 | 39.7 | 3.7 | 11.4 | 1.9 |
| 1 2 4 | 1.6675 | 55.02 | 2 | 36.8 | 3.1 | 12.4 | 2.2 |
| 0 4 2 | 1.6584 | 55.35 | 2 | 31.2 | 2.2 | 24.1 | 8.2 |
| 3 −1 3 | 1.6445 | 55.86 | 2 | 31.1 | 2.2 | 15.5 | 3.3 |
| 3 1 −1 | 1.6403 | 56.02 | 2 | 63.2 | 8.8 | 42.5 | 25.0 |
| −1 4 1 | 1.6102 | 57.16 | 2 | 35.5 | 2.7 | 15.0 | 3.0 |
| 2 4 2 | 1.6072 | 57.28 | 2 | 41.7 | 3.7 | 24.2 | 7.8 |
| 1 −4 0 | 1.6024 | 57.46 | 2 | 52.7 | 5.8 | 43.8 | 25.5 |
| 4 1 1 | 1.5866 | 58.09 | 2 | 41.2 | 3.5 | 22.8 | 6.8 |
| 2 −2 3 | 1.5851 | 58.15 | 2 | 44.7 | 4.1 | 20.8 | 5.7 |
| 0 1 4 | 1.5836 | 58.21 | 2 | 39.1 | 3.1 | 18.7 | 4.6 |
| 0 2 −3 | 1.5688 | 58.81 | 2 | 40.2 | 3.2 | 20.7 | 5.5 |
| 2 3 −1 | 1.5535 | 59.45 | 2 | 18.7 | 0.7 | 26.0 | 8.5 |
| 2 −3 2 | 1.5449 | 59.82 | 2 | 47.2 | 4.3 | 22.9 | 6.6 |
| 4 1 3 | 1.5398 | 60.03 | 2 | 13.1 | 0.3 | 18.9 | 4.4 |
| 0 0 4 | 1.5299 | 60.47 | 2 | 43.5 | 3.5 | 22.8 | 6.4 |
| 2 4 3 | 1.5271 | 60.59 | 2 | 37.9 | 2.7 | 18.1 | 4.0 |
| −2 3 2 | 1.5250 | 60.68 | 2 | 46.3 | 4.0 | 29.9 | 10.9 |
| 3 0 4 | 1.5206 | 60.87 | 2 | 35.9 | 2.4 | 30.1 | 11.1 |
| 2 2 −2 | 1.5117 | 61.27 | 2 | 31.5 | 1.8 | 16.2 | 3.2 |
| 4 −1 2 | 1.5080 | 61.44 | 2 | 33.4 | 2.0 | 21.0 | 5.3 |
| 3 3 0 | 1.4981 | 61.89 | 2 | 38.0 | 2.6 | 20.7 | 5.1 |
| 4 0 0 | 1.4978 | 61.90 | 2 | 18.1 | 0.6 | 18.0 | 3.8 |
| 4 2 1 | 1.4928 | 62.13 | 2 | 27.0 | 1.3 | 24.8 | 7.3 |
| 2 4 0 | 1.4682 | 63.29 | 2 | 48.1 | 3.9 | 32.9 | 12.4 |
| 4 1 0 | 1.4663 | 63.38 | 2 | 36.4 | 2.2 | 23.6 | 6.4 |
| 4 −1 0 | 1.4568 | 63.84 | 2 | 27.1 | 1.2 | 16.8 | 3.2 |
| 3 −2 3 | 1.4472 | 64.32 | 2 | 40.7 | 2.7 | 21.6 | 5.3 |
| 3 0 −2 | 1.4429 | 64.53 | 2 | 42.3 | 2.9 | 19.7 | 4.3 |
| −2 4 1 | 1.4245 | 65.47 | 2 | 19.7 | 0.6 | 25.5 | 7.1 |
| 3 4 3 | 1.4090 | 66.28 | 2 | 14.2 | 0.3 | 19.1 | 3.9 |
| 4 3 2 | 1.4070 | 66.39 | 2 | 27.9 | 1.2 | 28.7 | 8.8 |
| 3 −1 4 | 1.4030 | 66.60 | 2 | 38.1 | 2.2 | 26.0 | 7.2 |
| 4 −2 1 | 1.3979 | 66.88 | 2 | 9.7 | 0.1 | 27.8 | 8.2 |
| 4 3 3 | 1.3886 | 67.39 | 2 | 32.6 | 1.6 | 24.1 | 6.1 |
| 0 5 1 | 1.3823 | 67.73 | 2 | 35.9 | 1.9 | 17.3 | 3.1 |
| 2 4 4 | 1.3815 | 67.78 | 2 | 40.5 | 2.4 | 18.6 | 3.6 |
| 1 4 4 | 1.3798 | 67.87 | 2 | 19.2 | 0.5 | 21.2 | 4.7 |
| 3 1 −2 | 1.3790 | 67.92 | 2 | 28.6 | 1.2 | 17.1 | 3.0 |
| −1 2 4 | 1.3784 | 67.95 | 2 | 29.2 | 1.2 | 19.8 | 4.1 |
| 4 −2 2 | 1.3666 | 68.62 | 2 | 31.8 | 1.4 | 17.5 | 3.1 |
| −1 4 3 | 1.3627 | 68.84 | 2 | 37.9 | 2.0 | 18.0 | 3.3 |
| 4 −2 0 | 1.3590 | 69.06 | 2 | 13.9 | 0.3 | 17.5 | 3.1 |
| 4 0 −1 | 1.3432 | 69.99 | 2 | 26.0 | 0.9 | 28.2 | 8.0 |

### Limits

As a test, six supercells were drawn from the harmonic phonons' own distribution of displacements, with zero-point motion. This is the rms force that the harmonic constants miss in them, as a share of the whole, at the first of 100, 300 and 600 K where it passes 40%. The test's supercell is smaller than the phonons', and has harmonic constants of its own. A large share need not shift an element's mean frequency much.

| T (K) | All atoms of S18 | B | F | Na | Sb |
| --- | --- | --- | --- | --- | --- |
| 100 | 29% | 24% | 33% | 43% | 27% |
| 300 | 56% | 37% | 64% | 61% | 46% |

Texture, absorption, anomalous scattering and diffuse scattering are left out. Neutrons are strongly absorbed by natural B, and that absorption is left out. With the force constants interpolated between the supercell's own wave vectors, S18 has imaginary modes down to 0.29i THz, which are left out of any sum that meets them. At q = (1/18, −1/6, 1/18) in the conventional cell's reciprocal axes, interpolation gives 0.29i THz, and a supercell that holds that wave vector gives 0.50 THz. So that mode is an artefact of the interpolation. In S18 56% of the rms force at 300 K isn't harmonic, so its values at that temperature and above are rough. For Na in S18 43% of the rms force isn't harmonic at 100 K, so that element's motion is rough from there. No separate long-range electric term is added to the phonons, so the splitting of longitudinal from transverse optical modes is missing at Γ and rough near it.

## Local structure and the atoms' vibrations of polymorph S18

The phonons here are calculated in the learned interatomic potential that was used for the structure search.

Total scattering and X-ray absorption fine structure see distances between atoms, blurred by vibration. Neighbours tend to move together, so the blur is less than their separate motions would give. For two atoms joined by the unit vector d, the mean square relative displacement is σ² = d·U₁·d + d·U₂·d − 2⟨(d·u₁)(d·u₂)⟩, where U is an atom's own mean square displacement and the last term is summed over all the phonons with their phases.

### Polymorph S18

The phonons are the learned potential's, from a supercell of 3344 atoms and a mesh of 10×10×8 wave vectors. Distances are those of its static structure, with no thermal expansion.

#### Near contacts

Each row is a set of contacts that symmetry makes equal, in the first shell of its two elements. Two elements are listed if their shortest distance is within 1.25 times the larger of their nearest-neighbour distances. A shell ends at the widest gap in their distances that begins within 1.35 times the shortest. σ² is in Å². The last column is the share of the two atoms' separate motion at 300 K that their moving together removes.

| Pair | Length (Å) | In the primitive cell | σ² at 20 K | σ² at 100 K | σ² at 200 K | σ² at 300 K | σ² at 450 K | σ² at 600 K | Correlation |
| --- | --- | --- | --- | --- | --- | --- | --- | --- | --- |
| B–F | 1.345 | 1 | 0.0021 | 0.0021 | 0.0021 | 0.0021 | 0.0023 | 0.0025 | 95% |
| B–F | 1.348 | 1 | 0.0021 | 0.0021 | 0.0021 | 0.0022 | 0.0023 | 0.0025 | 94% |
| B–F | 1.356 | 1 | 0.0021 | 0.0021 | 0.0022 | 0.0022 | 0.0024 | 0.0026 | 95% |
| B–F | 1.357 | 1 | 0.0021 | 0.0021 | 0.0021 | 0.0022 | 0.0023 | 0.0025 | 95% |
| B–F | 1.357 | 1 | 0.0021 | 0.0021 | 0.0022 | 0.0022 | 0.0023 | 0.0026 | 96% |
| B–F | 1.358 | 1 | 0.0021 | 0.0021 | 0.0022 | 0.0022 | 0.0024 | 0.0026 | 94% |
| B–F | 1.360 | 1 | 0.0022 | 0.0022 | 0.0022 | 0.0022 | 0.0024 | 0.0026 | 97% |
| B–F | 1.362 | 1 | 0.0022 | 0.0022 | 0.0023 | 0.0024 | 0.0026 | 0.0028 | 97% |
| B–F | 1.363 | 1 | 0.0022 | 0.0022 | 0.0022 | 0.0023 | 0.0024 | 0.0027 | 97% |
| B–F | 1.368 | 1 | 0.0022 | 0.0023 | 0.0023 | 0.0024 | 0.0026 | 0.0028 | 97% |
| B–F | 1.390 | 1 | 0.0025 | 0.0025 | 0.0026 | 0.0027 | 0.0031 | 0.0035 | 92% |
| B–F | 1.401 | 1 | 0.0026 | 0.0026 | 0.0027 | 0.0029 | 0.0032 | 0.0037 | 94% |
| B–F | 1.485 | 1 | 0.0034 | 0.0036 | 0.0038 | 0.0043 | 0.0052 | 0.0062 | 90% |
| B–F | 1.513 | 1 | 0.0038 | 0.0039 | 0.0043 | 0.0048 | 0.0060 | 0.0073 | 92% |
| B–F | 1.535 | 1 | 0.0042 | 0.0043 | 0.0047 | 0.0053 | 0.0067 | 0.0082 | 84% |
| B–F | 1.595 | 1 | 0.0052 | 0.0056 | 0.0066 | 0.0081 | 0.0107 | 0.0136 | 81% |
| Na–F | 2.224 | 1 | 0.0054 | 0.0062 | 0.0086 | 0.0116 | 0.0164 | 0.0214 | 66% |
| Na–F | 2.309 | 1 | 0.0067 | 0.0087 | 0.0135 | 0.0190 | 0.0275 | 0.0361 | 63% |
| Na–F | 2.322 | 1 | 0.0069 | 0.0089 | 0.0136 | 0.0191 | 0.0277 | 0.0364 | 56% |
| Na–F | 2.330 | 1 | 0.0072 | 0.0096 | 0.0151 | 0.0213 | 0.0310 | 0.0408 | 62% |
| Na–F | 2.385 | 1 | 0.0077 | 0.0112 | 0.0184 | 0.0263 | 0.0385 | 0.0509 | 43% |
| Na–F | 2.451 | 1 | 0.0094 | 0.0154 | 0.0265 | 0.0383 | 0.0565 | 0.0748 | 29% |
| Na–F | 2.554 | 1 | 0.0120 | 0.0227 | 0.0410 | 0.0600 | 0.0890 | 0.1182 | 13% |
| Na–F | 2.799 | 1 | 0.0163 | 0.0404 | 0.0762 | 0.1128 | 0.1683 | 0.2239 | −22% |
| Sb–F | 1.873 | 1 | 0.0016 | 0.0016 | 0.0016 | 0.0017 | 0.0021 | 0.0025 | 96% |
| Sb–F | 2.065 | 1 | 0.0027 | 0.0029 | 0.0037 | 0.0048 | 0.0066 | 0.0085 | 85% |
| Sb–F | 2.111 | 1 | 0.0030 | 0.0034 | 0.0045 | 0.0059 | 0.0083 | 0.0108 | 83% |

Where a shell is narrow, a measurement sees its thermal σ² and the static variance of its lengths added together. By kind, and split at any gap of over 0.2 Å, these are:

| Pair | Contacts in the primitive cell | Mean length (Å) | Static variance (Å²) | Thermal σ² at 20 K (Å²) | At 300 K | Range of lengths (Å) | Range of σ² at 300 K |
| --- | --- | --- | --- | --- | --- | --- | --- |
| B–F | 16 | 1.406 | 0.0059 | 0.0027 | 0.0032 | 1.345 to 1.595 | 0.0021 to 0.0081 |
| Na–F from 2.22 Å | 7 | 2.368 | 0.0099 | 0.0079 | 0.0279 | 2.224 to 2.554 | 0.0116 to 0.0600 |
| Na–F from 2.80 Å | 1 | 2.799 | 0.0000 | 0.0163 | 0.1128 | 2.799 to 2.799 | 0.1128 to 0.1128 |
| Sb–F | 3 | 2.016 | 0.0106 | 0.0024 | 0.0042 | 1.873 to 2.111 | 0.0017 to 0.0059 |

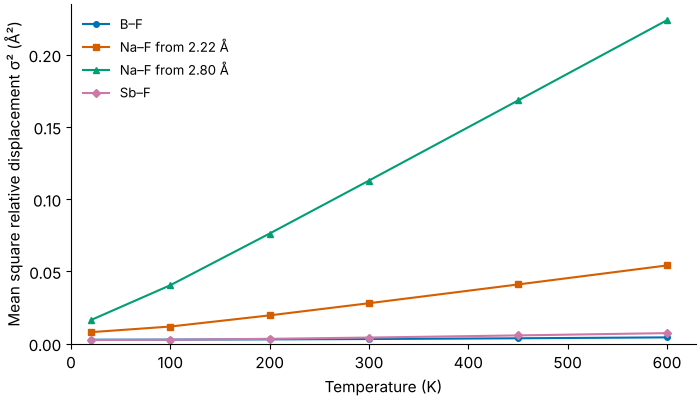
The mean σ² of each kind of near contact in S18. A stiff bond has a small value that rises slowly.

#### Pair distribution

Every pair within 13.5 Å adds a Gaussian of variance σ² at its distance. With ρᵢⱼ(r) the pairs of two elements per Å and per atom, each counted from both of its atoms, ρ the atoms per Å³ and w an element's weight, G(r) = Σ wᵢ·wⱼ·ρᵢⱼ(r)/(⟨w⟩²·r) − 4πr·ρ. Here ρ = 1/12.339. For X-rays w is taken as the atomic number, and for neutrons it is the natural element's scattering length in pymatgen's table. At 300 K, in 1/Å²:

| r (Å) | X-rays | neutrons |
| --- | --- | --- |
| 1.20 | −1.21 | −1.19 |
| 1.30 | −0.01 | 1.73 |
| 1.40 | 0.69 | 3.50 |
| 1.50 | −0.96 | −0.19 |
| 1.60 | −1.34 | −0.95 |
| 1.70 | −1.67 | −1.58 |
| 1.80 | −1.36 | −1.70 |
| 1.90 | −0.22 | −1.52 |
| 2.00 | −0.84 | −1.72 |
| 2.10 | 0.13 | −1.39 |
| 2.20 | 0.96 | 0.92 |
| 2.30 | 3.21 | 4.19 |
| 2.40 | 0.44 | 0.03 |
| 2.50 | −0.33 | −1.02 |
| 2.60 | −0.24 | −0.66 |
| 2.70 | −0.11 | −0.33 |
| 2.80 | −0.12 | −0.16 |
| 2.90 | −0.32 | −0.16 |
| 3.00 | −0.61 | −0.25 |
| 3.10 | −0.84 | −0.31 |
| 3.20 | −1.01 | −0.38 |
| 3.30 | −1.16 | −0.49 |
| 3.40 | −1.10 | −0.50 |
| 3.50 | −0.86 | −0.39 |
| 3.60 | −0.68 | −0.29 |
| 3.70 | −0.34 | −0.11 |
| 3.80 | −0.01 | 0.11 |
| 3.90 | 0.29 | 0.26 |
| 4.00 | 0.69 | 0.39 |
| 4.10 | 0.98 | 0.58 |
| 4.20 | 0.97 | 0.80 |
| 4.30 | 0.78 | 0.98 |
| 4.40 | 0.60 | 0.99 |
| 4.50 | 0.55 | 0.84 |
| 4.60 | 0.62 | 0.64 |
| 4.70 | 0.65 | 0.49 |
| 4.80 | 0.49 | 0.37 |
| 4.90 | 0.21 | 0.23 |
| 5.00 | −0.07 | 0.06 |
| 5.10 | −0.29 | −0.10 |
| 5.20 | −0.41 | −0.17 |
| 5.30 | −0.42 | −0.17 |
| 5.40 | −0.42 | −0.18 |
| 5.50 | −0.56 | −0.29 |
| 5.60 | −0.90 | −0.54 |
| 5.70 | −1.30 | −0.87 |
| 5.80 | −1.57 | −1.15 |
| 5.90 | −1.61 | −1.27 |
| 6.00 | −1.44 | −1.18 |
| 6.10 | −1.08 | −0.90 |
| 6.20 | −0.54 | −0.48 |
| 6.30 | 0.24 | 0.01 |
| 6.40 | 1.10 | 0.47 |
| 6.50 | 1.58 | 0.76 |
| 6.60 | 1.58 | 0.84 |
| 6.70 | 1.57 | 0.83 |
| 6.80 | 1.68 | 0.80 |
| 6.90 | 1.49 | 0.68 |
| 7.00 | 0.85 | 0.48 |
| 7.10 | 0.15 | 0.27 |
| 7.20 | −0.17 | 0.16 |
| 7.30 | −0.07 | 0.16 |
| 7.40 | 0.18 | 0.21 |
| 7.50 | 0.23 | 0.21 |
| 7.60 | 0.01 | 0.11 |
| 7.70 | −0.29 | −0.05 |
| 7.80 | −0.51 | −0.21 |
| 7.90 | −0.56 | −0.32 |
| 8.00 | −0.41 | −0.35 |

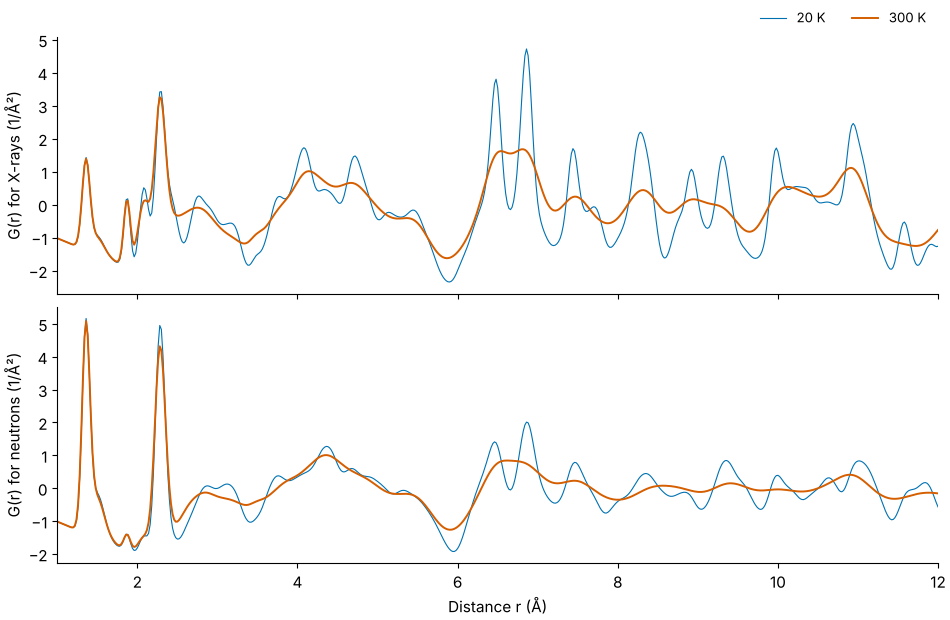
The reduced pair distribution function of S18 at 20 and 300 K, weighted for X-rays and for neutrons. The peaks' widths come from harmonic vibration alone, with no instrument's blur.

#### Kinetic energies and isotopes

An atom's kinetic energy K is half of its share of every mode's energy, and its mean force constant is its mass times its mean square angular frequency. K exceeds the classical 3kT/2 by an amount that, when hot, goes as the force constant over the mass, so among one element's sites the stiffest draws the heavy isotopes most. Modes too soft to count elsewhere are given their classical energy here. For a nominal isotope one unit heavier than the element's mean mass m, whether or not it has one, ln β = (K/kT − 3/2)/(m + 1), to first order in the mass. For the first site below at 300 K that is (89.499/25.852 − 1.5)/(10.81 + 1) = 166.13×10⁻³. Between two phases at equilibrium the difference of their 1000 ln β is the vibrational part of the fractionation, per thousand. In the heaviest elements the nucleus's size matters more.

| Element | Atoms | Nearest neighbour (Å) | K at 20 K (meV) | K at 300 K | K at 600 K | Force constant (N/m) | 1000 ln β at 300 K | At 600 K |
| --- | --- | --- | --- | --- | --- | --- | --- | --- |
| B | 1 | 1.345 | 82.922 | 89.499 | 109.916 | 626 | 166.13 | 52.99 |
| B | 1 | 1.357 | 84.514 | 90.258 | 110.110 | 626 | 168.61 | 53.31 |
| B | 1 | 1.357 | 84.933 | 90.346 | 109.883 | 617 | 168.90 | 52.94 |
| B | 1 | 1.348 | 84.081 | 89.772 | 109.574 | 613 | 167.02 | 52.43 |
| F | 1 | 1.363 | 33.041 | 52.311 | 85.384 | 252 | 26.18 | 7.57 |
| F | 1 | 1.358 | 33.969 | 52.705 | 85.653 | 262 | 26.94 | 7.83 |
| F | 1 | 1.360 | 32.921 | 52.416 | 85.481 | 256 | 26.38 | 7.66 |
| F | 1 | 1.390 | 32.599 | 51.291 | 84.630 | 225 | 24.20 | 6.84 |
| F | 1 | 1.356 | 33.261 | 52.546 | 85.576 | 260 | 26.63 | 7.76 |
| F | 1 | 1.485 | 35.504 | 52.018 | 84.804 | 226 | 25.61 | 7.01 |
| F | 1 | 1.362 | 33.444 | 52.228 | 85.323 | 250 | 26.02 | 7.51 |
| F | 1 | 1.345 | 33.725 | 52.861 | 85.822 | 269 | 27.24 | 7.99 |
| F | 1 | 1.873 | 28.641 | 48.593 | 82.940 | 168 | 18.98 | 5.21 |
| F | 1 | 1.401 | 32.643 | 51.051 | 84.435 | 218 | 23.74 | 6.65 |
| F | 1 | 1.357 | 34.077 | 52.922 | 85.792 | 267 | 27.36 | 7.97 |
| F | 1 | 1.348 | 33.939 | 52.805 | 85.770 | 267 | 27.13 | 7.94 |
| F | 1 | 1.513 | 32.765 | 49.652 | 83.394 | 181 | 21.03 | 5.65 |
| F | 1 | 1.357 | 33.885 | 52.758 | 85.694 | 263 | 27.04 | 7.87 |
| F | 1 | 1.535 | 31.316 | 48.915 | 82.996 | 168 | 19.61 | 5.26 |
| F | 1 | 1.368 | 32.800 | 51.999 | 85.165 | 244 | 25.57 | 7.36 |
| Na | 1 | 2.224 | 15.174 | 41.026 | 78.703 | 42 | 3.62 | 0.93 |
| Sb | 1 | 1.873 | 13.399 | 41.639 | 79.096 | 307 | 0.90 | 0.24 |

### Limits

As a test, six supercells were drawn from the harmonic phonons' own distribution of displacements, with zero-point motion. This is the rms force that the harmonic constants miss in them, as a share of the whole, at the first of 100, 300 and 600 K where it passes 40%. The test's supercell is smaller than the phonons', and has harmonic constants of its own. A large share need not shift an element's mean frequency much.

| T (K) | All atoms of S18 | B | F | Na | Sb |
| --- | --- | --- | --- | --- | --- |
| 100 | 29% | 24% | 33% | 43% | 27% |
| 300 | 56% | 37% | 64% | 61% | 46% |

The motion is harmonic, so the peaks are symmetric. These values have no error bar of their own. With the force constants interpolated between the supercell's own wave vectors, S18 has imaginary modes down to 0.29i THz, which are left out of any sum that meets them. At q = (1/18, −1/6, 1/18) in the conventional cell's reciprocal axes, interpolation gives 0.29i THz, and a supercell that holds that wave vector gives 0.50 THz. So that mode is an artefact of the interpolation. In S18 56% of the rms force at 300 K isn't harmonic, so its values at that temperature and above are rough. For Na in S18 43% of the rms force isn't harmonic at 100 K, so that element's motion is rough from there. No separate long-range electric term is added to the phonons, so the splitting of longitudinal from transverse optical modes is missing at Γ and rough near it. Neutrons are strongly absorbed by natural B, and that absorption is left out.
